# Simulated properties of Sr3V5F26, polymorph S33

The nominal charges in Sr3V5F26 are Sr +2, V +4 and F -1. A structure search gave the polymorphs and their orderings their names. “The learned potential” is the interatomic potential of that search. Our DFT code, like VASP, is a plane-wave DFT code. r²SCAN+EpsX is a hybrid whose share of exact exchange is set by the crystal's calculated ε∞. These logs supplement a report on the compound, whose other calculations supply the inputs that aren't derived here.

S33, an ordered state, as relaxed in r²SCAN+rVV10 with no U, in fractional coordinates:
P1; a 5.353, b 8.939, c 10.427, α 108.9, β 91.6, γ 102.5
Sr 0.366 0.814 0.871
Sr 0.165 0.302 0.473
Sr 0.228 0.462 0.084
V 0.788 0.472 0.770
V 0.957 0.073 0.715
V 0.823 0.826 0.176
V 0.611 0.202 0.176
V 0.494 0.717 0.461
F 0.667 0.404 0.901
F 0.413 0.695 0.624
F 0.992 0.672 0.176
F 0.961 0.983 0.326
F 0.098 0.918 0.745
F 0.134 0.231 0.868
F 0.607 0.404 0.173
F 0.745 0.920 0.551
F 0.435 0.112 0.009
F 0.756 0.267 0.353
F 0.267 0.827 0.451
F 0.763 0.682 0.823
F 0.569 0.737 0.280
F 0.613 0.977 0.153
F 0.822 0.244 0.676
F 0.311 0.186 0.255
F 0.116 0.549 0.882
F 0.261 0.517 0.362
F 0.570 0.689 0.041
F 0.922 0.227 0.110
F 0.479 0.414 0.668
F 0.189 0.115 0.605
F 0.033 0.881 0.058
F 0.744 0.618 0.448
F 0.970 0.502 0.635
F 0.683 0.023 0.799
Sr has 7 or 8 F at 2.39–2.85 Å (uncounted ones from 2.94); V has 6 F at 1.74–2.01 Å.
By those neighbours, the Sr polyhedra share corners and edges with one another and form isolated groups; the V polyhedra share corners with one another and form isolated groups. All the bonds between cations and anions together form a three-dimensional network.

A calculation below may use another cell or other axes, or relax the structure again.

## Magnetism of Sr3V5F26, polymorph S33

These runs look for the magnetic ground state. They fix a Hubbard U, try several fillings of the open shells, and go on to compare spin orders where there are any to compare.

Starting structure, polymorph S33, as r²SCAN+rVV10 relaxed it
atoms  volume (Å³ an atom)
34     13.477

Our DFT code, linear response in r²SCAN+U, polymorph S33, in a first state, with U in = V 4.0 eV, cell repeated 2×1×1
Crystal: 68 atoms, lattice volume = 916.408 Å³
V (atom 26 and its equivalents): n₀ = 2.8250, χ₀ = -0.3019 eV⁻¹, χ = -0.1197 eV⁻¹, U = 5.043 eV
V (atom 27 and its equivalents): n₀ = 2.8090, χ₀ = -0.3021 eV⁻¹, χ = -0.1198 eV⁻¹, U = 5.039 eV
V (atom 28 and its equivalents): n₀ = 2.8150, χ₀ = -0.3050 eV⁻¹, χ = -0.1194 eV⁻¹, U = 5.096 eV
V (atom 29 and its equivalents): n₀ = 2.8205, χ₀ = -0.2999 eV⁻¹, χ = -0.1203 eV⁻¹, U = 4.974 eV
V (atom 30 and its equivalents): n₀ = 2.8444, χ₀ = -0.3068 eV⁻¹, χ = -0.1189 eV⁻¹, U = 5.150 eV

Our DFT code, linear response in r²SCAN+U, polymorph S33, in the lowest state of the search below, with U in = V 5.06 eV, cell repeated 2×1×1
Crystal: 68 atoms, lattice volume = 916.408 Å³
V (atom 26 and its equivalents): n₀ = 2.7871, χ₀ = -0.2934 eV⁻¹, χ = -0.1184 eV⁻¹, U = 5.039 eV
V (atom 27 and its equivalents): n₀ = 2.7707, χ₀ = -0.2931 eV⁻¹, χ = -0.1184 eV⁻¹, U = 5.034 eV
V (atom 28 and its equivalents): n₀ = 2.7773, χ₀ = -0.2965 eV⁻¹, χ = -0.1181 eV⁻¹, U = 5.093 eV
V (atom 29 and its equivalents): n₀ = 2.7819, χ₀ = -0.2909 eV⁻¹, χ = -0.1189 eV⁻¹, U = 4.970 eV
V (atom 30 and its equivalents): n₀ = 2.8068, χ₀ = -0.2984 eV⁻¹, χ = -0.1177 eV⁻¹, U = 5.148 eV

U by element, polymorph S33. The U used comes from the state before the last search, as the mean over that element's sites, and the last column is how far it moves when recalculated in that search's lowest state
element  U used (eV)  from             change (eV)
V        5.06         linear response  0.0

Occupation-matrix control in r²SCAN+U, polymorph S33, V with 1 electrons: 5 of 5 starts converged (the shell has 5 high-spin fillings), and the lowest 5 are listed
start            above lowest (eV an ion)  gap (eV)  moments (μB)
↑ xz, ↓ none     0.0000                    3.28      V |m| 0.78 to 0.80
↑ yz, ↓ none     0.0000                    3.28      V |m| 0.78 to 0.80
↑ x2-y2, ↓ none  0.0000                    3.28      V |m| 0.78 to 0.80
↑ z2, ↓ none     0.0000                    3.28      V |m| 0.78 to 0.80
↑ xy, ↓ none     0.0547                    2.87      V |m| 0.78 to 0.79

Our DFT code, U-ramping in r²SCAN+U, polymorph S33 (some columns)
ramp step   1: up U = 0.0000 eV  F+E_penalty+E_count = -46345.90922585 eV  (n_scf = 29, accepted)
ramp step   2: up U = 0.2500 eV  F+E_penalty+E_count = -46344.95024384 eV  (n_scf = 14, accepted)
ramp step   3: up U = 0.5000 eV  F+E_penalty+E_count = -46343.99555483 eV  (n_scf = 14, accepted)
ramp step   4: up U = 1.0000 eV  F+E_penalty+E_count = -46342.09826230 eV  (n_scf = 17, accepted)
ramp step   5: up U = 1.5000 eV  F+E_penalty+E_count = -46340.21642200 eV  (n_scf = 18, accepted)
ramp step   6: up U = 2.2500 eV  F+E_penalty+E_count = -46337.42194896 eV  (n_scf = 21, accepted)
ramp step   7: up U = 3.0000 eV  F+E_penalty+E_count = -46334.66128179 eV  (n_scf = 21, accepted)
ramp step   8: up U = 3.7500 eV  F+E_penalty+E_count = -46331.93470322 eV  (n_scf = 22, accepted)
ramp step   9: up U = 4.5000 eV  F+E_penalty+E_count = -46329.24272878 eV  (n_scf = 23, accepted)
ramp step  10: up U = 5.0600 eV  F+E_penalty+E_count = -46327.25566339 eV  (n_scf = 22, accepted)

The routes to the ground state at that U, polymorph S33. Each is named for its start, which the run is free to leave. The fillings tried have the nominal charge's count of electrons, or one within an electron of it. Where none of them beat the state that the search began with, an element's lowest filling is that state's
route                          E (eV)        gap (eV)  moments (μB)
lowest of all                  -46327.25566  3.282     V +0.78,+0.79,+0.78,+0.80,+0.78
each element's lowest filling  -46327.25566  3.282     V +0.78,+0.79,+0.78,+0.80,+0.78
Our code's search              -46327.25566  3.282     V +0.78,+0.79,+0.78,+0.80,+0.78
U-ramping                      -46327.25566  3.282     V +0.78,+0.79,+0.78,+0.80,+0.78

Unlike fillings after relaxation of the cell and atoms in r²SCAN+U+D4, polymorph S33. The spin orders are calculated on filling 1
state      atoms  volume (Å³ an atom)  space group  E (eV)        gap (eV)  moments (μB)
filling 1  34     13.946               P1           -46328.86287  3.325     V +0.79,+0.80,+0.78,+0.79,+0.78
filling 2  34     13.946               P1           -46328.69159  3.0       V +0.79,+0.80,+0.78,+0.79,+0.78

The same in HSE06+D4, polymorph S33
state      E (eV)        gap (eV)  moments (μB)
filling 1  -46249.44046  3.271     V +0.76,+0.77,+0.75,+0.77,+0.75
filling 2  -46249.35148  3.177     V +0.77,+0.77,+0.75,+0.77,+0.75

The primitive cell to which the supercells and wavevectors below refer, and its spins, polymorph S33
a =   5.4262  -0.0719  -0.0224  (Å; length 5.427)
b =  -2.0796   8.8774   0.0655  (Å; length 9.118)
c =  -0.2735  -3.4819   9.8526  (Å; length 10.453)
element  fractional position   moment (μB)
V        0.7802 0.4581 0.7776  +0.79
V        0.9499 0.0751 0.7202  +0.80
V        0.8383 0.8349 0.1706  +0.78
V        0.6349 0.2063 0.1777  +0.80
V        0.4729 0.7209 0.4548  +0.78

Collinear spin orders in r²SCAN+U, polymorph S33: the lowest 14 of 33, each against parallel spins in its own supercell (rows of the matrix on the primitive cell)
supercell    spins       above parallel (meV a primitive cell)  gap (eV)
100/011/002  uuddddduuu  -0.465                                 3.34
100/010/001  uuudu       -0.415                                 3.34
110/020/001  uduuududdd  -0.179                                 3.38
200/010/001  uddudduudu  -0.167                                 3.37
100/011/002  uduuududdd  -0.080                                 3.34
101/010/002  uddudduudu  -0.033                                 3.37
100/020/001  uduuududdd  -0.019                                 3.34
101/011/002  uduuududdd  -0.018                                 3.37
100/010/002  uddudduudu  0.040                                  3.34
100/010/001  uddud       0.093                                  3.34
100/011/002  uududddudu  0.247                                  3.33
110/020/001  uududddudu  0.477                                  3.36
100/010/001  udddd       0.563                                  3.31
101/010/002  uddddduuuu  0.596                                  3.34

The order that is called the lowest from here on, polymorph S33
uuddddduuu in 100/011/002

Our DFT code, HSE06, polymorph S33, the lowest order, run in supercell 100/011/002
Crystal: 68 atoms, lattice volume = 948.313 Å³
Magnetization: 0.0000 μB (277.0000 up, 277.0000 down)
Absolute magnetization: 11.4870 μB (∫|ρ↑−ρ↓|, with the PAW one-centre terms)
E sigma→0 (E₀):  -92492.856461 eV

Our DFT code, HSE06, polymorph S33, a rival (uuudu in 100/010/001), run in supercell 100/011/002
Crystal: 68 atoms, lattice volume = 948.313 Å³
Magnetization: 6.0000 μB (280.0000 up, 274.0000 down)
Absolute magnetization: 11.4856 μB (∫|ρ↑−ρ↓|, with the PAW one-centre terms)
E sigma→0 (E₀):  -92492.856381 eV

That rival above the lowest order, polymorph S33. It is the closest among the orders that fit one supercell with the lowest, kept their moments before the hybrid and differ from it in the fitted pairs' alignments. The hybrid's difference is rounded to a hundredth of a meV
functional  meV a primitive cell
r²SCAN+U    0.050
HSE06       0.040

The lowest order after its own relaxation in r²SCAN+U+D4, polymorph S33. A supercell has its own k-mesh, so this energy doesn't compare with the primitive cell's
state         atoms  volume (Å³ an atom)  space group  E (eV)       gap (eV)  moments (μB)
lowest order  68     13.944               P1           -92657.7272  3.356     V |m| 0.77 to 0.80



Our DFT code, the lowest of the runs with spin–orbit coupling, polymorph S33. Fully relativistic potentials give this energy a zero of its own.
r²SCAN+U gives a shell that isn't half full too little orbital moment, in an f shell by several times, so its orbital and total moments here are unreliable
Magnetization: |M| = 0.0000 μB,  M = (+0.0000, +0.0000, +0.0000) μB
E sigma→0 (E₀):  -92617.695114 eV
--- Hubbard shell moments (per corrected site; Tr N in electrons; μ in μ_B) ---
  shell 0 (V): Tr N=2.7758  μ_S=(-0.5626, +0.8432, +0.0919)  μ_L=(+0.0091, -0.0178, +0.0023)  μ=(-0.5535, +0.8254, +0.0943)
  shell 1 (V): Tr N=2.7587  μ_S=(-0.5621, +0.8423, +0.0919)  μ_L=(+0.0126, -0.0212, -0.0016)  μ=(-0.5495, +0.8211, +0.0903)
  shell 2 (V): Tr N=2.7747  μ_S=(+0.5663, -0.8487, -0.0926)  μ_L=(-0.0125, +0.0171, +0.0046)  μ=(+0.5538, -0.8317, -0.0880)
  shell 3 (V): Tr N=2.7673  μ_S=(+0.5546, -0.8310, -0.0907)  μ_L=(-0.0137, +0.0214, +0.0022)  μ=(+0.5409, -0.8095, -0.0885)
  shell 4 (V): Tr N=2.7839  μ_S=(+0.5756, -0.8627, -0.0941)  μ_L=(-0.0111, +0.0180, +0.0014)  μ=(+0.5645, -0.8447, -0.0927)
  (the other shells' lines are left out)

Our DFT code, high-frequency dielectric tensor by linear response in HSE06, polymorph S33, and the hybrid's share of exact exchange
  2.307   -0.000   -0.005
 -0.000    2.359    0.000
 -0.005    0.000    2.366
3 / trace = 3 / 7.033 = 0.427

On the structure relaxed in r2SCAN+EpsX+D4, polymorph S33 (68 atoms, P1, 13.555 Å³ an atom). The gaps are between the points of a coarse k-mesh, and so are upper limits
method and order                E (eV)        gap (eV)  net moment (μB)  moments (μB)
r2SCAN+EpsX+D4, lowest order    -92630.82787  7.438     0.0              V |m| 0.75 to 0.77
r2SCAN+EpsX+D4, parallel spins  -92630.82274  7.388     10.0             V |m| 0.75 to 0.77
HSE06+D4, lowest order          -92498.78293  3.326     0.0              V |m| 0.72 to 0.75

The lowest order's own cell after that relaxation, and its moments over 0.3 μB, polymorph S33
a =   5.4083  -0.0651  -0.0161  (Å; length 5.409)
b =  -2.3289   5.3035   9.8022  (Å; length 11.386)
c =   1.7980 -12.1945   9.7002  (Å; length 15.685)
element  fractional position   moment (μB)
V        0.7773 0.6170 0.1596  +0.76
V        0.9482 0.3974 0.3236  +0.77
V        0.8379 0.5025 0.6686  -0.75
V        0.6366 0.1926 0.9850  -0.77
V        0.4762 0.5884 0.8663  -0.75
V        0.7773 0.1170 0.6596  -0.76
V        0.9482 0.8974 0.8236  -0.77
V        0.8379 0.0025 0.1686  +0.75
V        0.6366 0.6926 0.4850  +0.77
V        0.4762 0.0884 0.3663  +0.75

### Limits

An order is the lowest only among the collinear ones that were tried, and on the one state of the open shells that they started from. Any temperature is for classical spins with fitted couplings. For an open f shell that isn't half filled, those leave out the shell's large anisotropy, and the temperature is no prediction.

## Thermal expansion and heat capacity of polymorph S33

The phonons here are calculated in the learned interatomic potential that was used for the structure search.

A harmonic crystal doesn't expand. A real one does because its frequencies change with strain, so that straining it can lower the phonons' free energy at the cost of some elastic energy. Two routes are taken. The first expands to first order about the static structure, which gives every direction. The second finds the least of the free energy over several volumes, which also gives the bulk modulus against temperature, but it keeps the static shape of the cell at each volume. Neither includes the change of frequency that the phonons' own amplitudes bring.

### Polymorph S33

The structure (P1, 34 atoms) was taken from DFT and relaxed again in the learned potential, since phonons need a structure at rest in the forces that are used. Its volume went from 13.477 to 14.037 Å³ per atom, a change of 4.2%, and the furthest that an atom moved within the cell was 0.826 Å. The conventional cell is then a = 5.694, b = 8.754 and c = 10.609 Å, with α = 108.5°, β = 94.8° and γ = 104.7°.

The force constants come from moving each of the 34 atoms of the primitive cell by ±0.02 Å along three axes, in a supercell of 2720 atoms. On a mesh of 10×8×6 wave vectors, which avoids Γ, the frequencies reach 23.96 THz and average 9.05 THz. The lowest is 0.19 THz, so none is imaginary.

The mesh's modes are spread as follows, per atom of the crystal. Each mode is divided among the elements by their shares of its kinetic energy.

| Frequency (THz) | All | F | V | Sr |
| --- | --- | --- | --- | --- |
| 0.00 to 0.80 | 0.0232 | 0.0137 | 0.0042 | 0.0053 |
| 0.80 to 1.60 | 0.1203 | 0.0796 | 0.0179 | 0.0228 |
| 1.60 to 2.40 | 0.2055 | 0.1407 | 0.0292 | 0.0356 |
| 2.40 to 3.20 | 0.1880 | 0.1245 | 0.0239 | 0.0396 |
| 3.20 to 3.99 | 0.2074 | 0.1314 | 0.0191 | 0.0568 |
| 3.99 to 4.79 | 0.1855 | 0.1276 | 0.0128 | 0.0452 |
| 4.79 to 5.59 | 0.1703 | 0.1335 | 0.0103 | 0.0265 |
| 5.59 to 6.39 | 0.1848 | 0.1581 | 0.0128 | 0.0139 |
| 6.39 to 7.19 | 0.1428 | 0.1248 | 0.0112 | 0.0067 |
| 7.19 to 7.99 | 0.0994 | 0.0834 | 0.0134 | 0.0026 |
| 7.99 to 8.79 | 0.2113 | 0.1792 | 0.0292 | 0.0029 |
| 8.79 to 9.59 | 0.2011 | 0.1746 | 0.0242 | 0.0022 |
| 9.59 to 10.38 | 0.1192 | 0.0972 | 0.0202 | 0.0018 |
| 10.38 to 11.18 | 0.1196 | 0.0948 | 0.0238 | 0.0010 |
| 11.18 to 11.98 | 0.0569 | 0.0424 | 0.0139 | 0.0005 |
| 11.98 to 12.78 | 0.0294 | 0.0230 | 0.0061 | 0.0002 |
| 13.58 to 14.38 | 0.0294 | 0.0275 | 0.0018 | 0.0001 |
| 14.38 to 15.18 | 0.0482 | 0.0458 | 0.0024 | 0.0000 |
| 15.18 to 15.98 | 0.0702 | 0.0633 | 0.0068 | 0.0001 |
| 15.98 to 16.77 | 0.0347 | 0.0284 | 0.0062 | 0.0000 |
| 16.77 to 17.57 | 0.0558 | 0.0416 | 0.0141 | 0.0001 |
| 17.57 to 18.37 | 0.0988 | 0.0677 | 0.0310 | 0.0001 |
| 18.37 to 19.17 | 0.0979 | 0.0676 | 0.0302 | 0.0001 |
| 19.17 to 19.97 | 0.0661 | 0.0494 | 0.0165 | 0.0001 |
| 19.97 to 20.77 | 0.0828 | 0.0670 | 0.0157 | 0.0001 |
| 20.77 to 21.57 | 0.0604 | 0.0480 | 0.0124 | 0.0001 |
| 21.57 to 22.37 | 0.0322 | 0.0229 | 0.0093 | 0.0000 |
| 22.37 to 23.16 | 0.0284 | 0.0190 | 0.0094 | 0.0000 |
| 23.16 to 23.96 | 0.0304 | 0.0174 | 0.0130 | 0.0000 |

#### Heat capacity and entropy

With x = hν/kT, a mode adds k·x²eˣ/(eˣ − 1)² to the heat capacity, k[x/(eˣ − 1) − ln(1 − e⁻ˣ)] to the entropy, and hν/2 + kT ln(1 − e⁻ˣ) to the free energy. These are averaged over the mesh, and given per atom. The mean square frequency is 120.36 THz², which corresponds to a Debye temperature of (h/k)·√(5⟨ν²⟩/3) = 680 K.

| T (K) | Free energy (meV) | Energy (meV) | Entropy (k) | Cv (k) | Cv (J/(g K)) |
| --- | --- | --- | --- | --- | --- |
| 0 | 56.15 | 56.15 | 0.0000 | 0.0000 | 0.0000 |
| 30 | 56.04 | 56.40 | 0.1377 | 0.2818 | 0.0788 |
| 40 | 55.88 | 56.71 | 0.2401 | 0.4380 | 0.1224 |
| 50 | 55.62 | 57.15 | 0.3546 | 0.5929 | 0.1657 |
| 75 | 54.53 | 58.82 | 0.6648 | 0.9539 | 0.2666 |
| 100 | 52.75 | 61.22 | 0.9827 | 1.2619 | 0.3527 |
| 125 | 50.30 | 64.22 | 1.2926 | 1.5162 | 0.4237 |
| 150 | 47.19 | 67.72 | 1.5882 | 1.7264 | 0.4825 |
| 200 | 39.16 | 75.90 | 2.1317 | 2.0487 | 0.5726 |
| 250 | 28.91 | 85.24 | 2.6148 | 2.2765 | 0.6362 |
| 300 | 16.70 | 95.42 | 3.0450 | 2.4389 | 0.6816 |
| 350 | 2.74 | 106.19 | 3.4302 | 2.5562 | 0.7144 |
| 400 | −12.80 | 117.40 | 3.7775 | 2.6423 | 0.7384 |
| 450 | −29.77 | 128.93 | 4.0926 | 2.7067 | 0.7564 |
| 500 | −48.03 | 140.70 | 4.3804 | 2.7558 | 0.7702 |
| 600 | −88.03 | 164.77 | 4.8894 | 2.8240 | 0.7892 |
| 700 | −132.10 | 189.31 | 5.3282 | 2.8677 | 0.8014 |
| 800 | −179.71 | 214.15 | 5.7132 | 2.8972 | 0.8097 |
| 900 | −230.44 | 239.21 | 6.0557 | 2.9179 | 0.8155 |
| 1000 | −283.98 | 264.43 | 6.3639 | 2.9330 | 0.8197 |

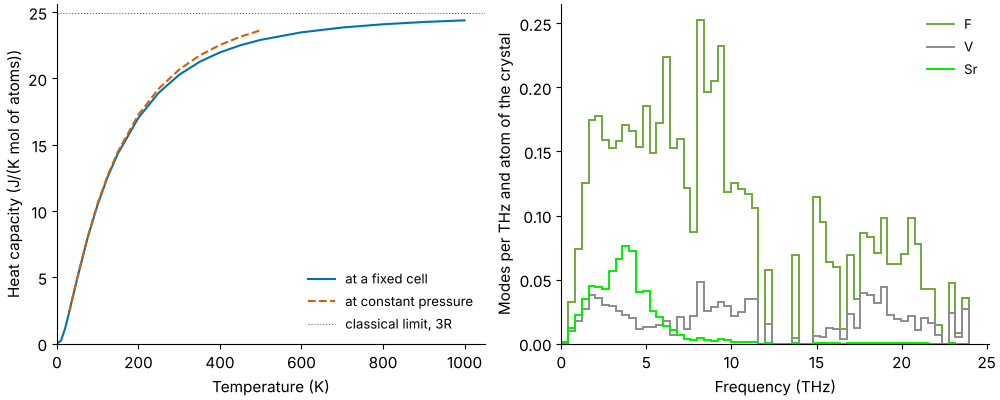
The lattice's heat capacity in S33 (left), and the density of the phonons from which it comes, divided among the elements by their shares of each mode's kinetic energy (right). The curve at constant pressure ends before the strain from warming passes 1.7% in the mean or 3% in one direction.

#### Stiffness

The cell was strained by ±0.6% in each of the six Voigt directions, with shears as engineering strains, and its atoms were relaxed each time. x, y and z are the Cartesian axes in which the conventional cell's unit vectors are a = (0.999, −0.009, −0.031), b = (−0.245, 0.969, −0.008), c = (−0.057, −0.334, 0.941). Stresses are in GPa, and positive in tension.

| Strain | xx | yy | zz | yz | xz | xy | Energy (meV/atom) | Largest shift (Å) |
| --- | --- | --- | --- | --- | --- | --- | --- | --- |
| +xx | 0.253 | 0.214 | 0.161 | 0.000 | 0.050 | −0.028 | 0.069 | 0.035 |
| −xx | −0.260 | −0.219 | −0.170 | 0.001 | −0.049 | 0.029 | 0.071 | 0.036 |
| +yy | 0.212 | 0.384 | 0.163 | −0.016 | −0.012 | −0.010 | 0.101 | 0.033 |
| −yy | −0.227 | −0.392 | −0.163 | 0.014 | 0.015 | 0.008 | 0.103 | 0.035 |
| +zz | 0.161 | 0.162 | 0.473 | 0.025 | 0.043 | 0.003 | 0.128 | 0.024 |
| −zz | −0.169 | −0.166 | −0.485 | −0.028 | −0.045 | −0.005 | 0.127 | 0.027 |
| +yz | −0.003 | −0.015 | 0.027 | 0.093 | 0.007 | −0.034 | 0.025 | 0.019 |
| −yz | 0.000 | 0.015 | −0.026 | −0.096 | −0.006 | 0.032 | 0.028 | 0.018 |
| +xz | 0.047 | −0.013 | 0.041 | 0.006 | 0.105 | −0.015 | 0.030 | 0.017 |
| −xz | −0.053 | 0.011 | −0.045 | −0.006 | −0.103 | 0.014 | 0.029 | 0.015 |
| +xy | −0.033 | −0.012 | 0.003 | −0.034 | −0.013 | 0.172 | 0.048 | 0.017 |
| −xy | 0.026 | 0.007 | −0.005 | 0.032 | 0.015 | −0.177 | 0.049 | 0.016 |

Each column of the stiffness is the difference between two such stresses over 0.012. So C₁₁ = (0.253 − (−0.260))/0.012 = 42.8 GPa. Making the matrix symmetric and giving it the relaxed structure's symmetry changes no entry by more than 0.3 GPa.

| C (GPa) | xx | yy | zz | yz | xz | xy |
| --- | --- | --- | --- | --- | --- | --- |
| xx | 42.8 | 36.4 | 27.6 | −0.2 | 8.3 | −4.8 |
| yy | 36.4 | 64.7 | 27.3 | −2.5 | −2.1 | −1.5 |
| zz | 27.6 | 27.3 | 79.8 | 4.4 | 7.2 | 0.7 |
| yz | −0.2 | −2.5 | 4.4 | 15.8 | 1.0 | −5.5 |
| xz | 8.3 | −2.1 | 7.2 | 1.0 | 17.4 | −2.4 |
| xy | −4.8 | −1.5 | 0.7 | −5.5 | −2.4 | 29.1 |

Its least eigenvalue is 8.5 GPa, so it resists every strain. Its inverse is the compliance S, and one over the sum of S's upper left nine entries is the static bulk modulus under even pressure, 35.4 GPa.

#### Grüneisen parameters

The force constants were calculated again in each of the twelve strained cells. A mode with eigenvector e and angular frequency ω then has γᵢ = −⟨e|∂D/∂εᵢ|e⟩/(2ω²) = −∂ln ω/∂εᵢ, where D is the dynamical matrix, and its volume parameter is the mean of γ along x, y and z. The optical modes at Γ are these. Modes within 0.005 THz share their mean. No separate long-range electric term is added to the phonons, so the splitting of longitudinal from transverse optical modes is missing at Γ and rough near it.

| Mode | THz | Mostly | γ xx | γ yy | γ zz | γ volume |
| --- | --- | --- | --- | --- | --- | --- |
| 4 | 1.00 | F 80% | −2.46 | −4.33 | −0.98 | −2.59 |
| 5 | 1.40 | F 69% | 0.75 | 1.36 | 0.13 | 0.75 |
| 6 | 1.62 | F 69% | 1.40 | 4.32 | 2.44 | 2.72 |
| 7 | 1.70 | F 86% | 0.92 | 2.68 | −1.35 | 0.75 |
| 8 | 1.84 | F 82% | 2.25 | 1.88 | −0.64 | 1.16 |
| 9 | 2.07 | F 61% | 2.39 | 1.60 | 2.42 | 2.14 |
| 10 | 2.20 | F 82% | 1.89 | 1.65 | 1.19 | 1.58 |
| 11 | 2.24 | F 80% | 0.71 | 1.32 | −0.18 | 0.61 |
| 12 | 2.38 | F 53% | 2.15 | 3.62 | 1.78 | 2.51 |
| 13 | 2.51 | F 78% | 1.03 | 0.67 | 2.15 | 1.28 |
| 14 | 2.66 | F 65% | −0.15 | 0.42 | 1.31 | 0.53 |
| 15 | 2.79 | F 67% | 0.97 | 1.78 | 0.79 | 1.18 |
| 16 | 2.84 | F 60% | 1.32 | 2.36 | 2.52 | 2.07 |
| 17 | 2.92 | F 66% | 1.17 | 2.02 | 2.09 | 1.76 |
| 18 | 3.16 | F 74% | 1.78 | 2.23 | 2.50 | 2.17 |
| 19 | 3.24 | Sr 50% | 1.34 | 1.18 | 0.96 | 1.16 |
| 20 | 3.32 | F 76% | 2.33 | 1.54 | 1.36 | 1.74 |
| 21 | 3.54 | F 58% | 1.36 | 2.20 | 2.13 | 1.90 |
| 22 | 3.66 | F 58% | 0.56 | 1.20 | 0.45 | 0.74 |
| 23 | 3.72 | F 67% | 0.84 | 1.54 | 1.57 | 1.32 |
| 24 | 3.86 | F 61% | 1.16 | 2.06 | 2.81 | 2.01 |
| 25 | 3.93 | F 56% | 0.57 | 3.11 | 0.74 | 1.47 |
| 26 | 4.07 | F 60% | 1.47 | 1.48 | 1.97 | 1.64 |
| 27 | 4.18 | F 69% | 1.14 | 1.74 | 1.89 | 1.59 |
| 28 | 4.19 | F 49% | 1.00 | 1.30 | 1.69 | 1.33 |
| 29 | 4.24 | F 69% | 0.72 | 1.14 | 1.18 | 1.01 |
| 30 | 4.49 | F 74% | 1.00 | 1.39 | 1.89 | 1.43 |
| 31 | 4.64 | F 82% | 0.67 | 1.01 | 1.07 | 0.92 |
| 32 | 4.75 | F 88% | 1.08 | 1.65 | 1.48 | 1.40 |
| 33 | 4.89 | F 83% | 0.29 | 1.76 | 0.89 | 0.98 |
| 34 | 5.00 | F 80% | 1.42 | 1.42 | 1.17 | 1.34 |
| 35 | 5.13 | F 74% | 1.55 | 0.52 | 1.68 | 1.25 |
| 36 | 5.22 | F 70% | 1.31 | 1.08 | 1.16 | 1.19 |
| 37 | 5.49 | F 85% | 0.47 | 0.42 | 1.69 | 0.86 |
| 38 | 5.54 | F 81% | 0.82 | 0.81 | 1.16 | 0.93 |
| 39 | 5.80 | F 92% | 0.95 | 0.25 | 0.40 | 0.53 |
| 40 | 5.85 | F 86% | 0.69 | 0.82 | 0.97 | 0.83 |
| 41 | 5.94 | F 77% | 0.90 | 0.67 | 1.28 | 0.95 |
| 42 | 6.09 | F 86% | 0.22 | 0.76 | 1.06 | 0.68 |
| 43 | 6.13 | F 88% | 0.59 | 0.64 | 1.28 | 0.84 |
| 44 | 6.31 | F 85% | 0.87 | 0.43 | 0.88 | 0.73 |
| 45 | 6.56 | F 88% | 0.73 | 1.14 | 0.95 | 0.94 |
| 46 | 6.66 | F 95% | 0.46 | 0.74 | 0.86 | 0.68 |
| 47 | 6.86 | F 79% | 0.77 | 0.91 | 1.79 | 1.15 |
| 48 | 7.18 | F 88% | 0.49 | 0.94 | 1.13 | 0.86 |
| 49 | 7.26 | F 92% | 0.57 | 0.69 | 0.75 | 0.67 |
| 50 | 7.32 | F 90% | 0.41 | 0.62 | 0.96 | 0.66 |
| 51 | 7.58 | F 86% | 0.33 | 0.45 | 0.43 | 0.40 |
| 52 | 7.91 | F 75% | 0.29 | 0.72 | 0.53 | 0.51 |
| 53 | 8.02 | F 76% | 0.24 | 0.09 | 0.08 | 0.14 |
| 54 | 8.21 | F 85% | 0.40 | 0.03 | 0.30 | 0.24 |
| 55 | 8.26 | F 86% | 0.26 | 0.67 | 0.29 | 0.41 |
| 56 | 8.32 | F 84% | 0.82 | 0.26 | 0.14 | 0.41 |
| 57 | 8.42 | F 82% | 0.33 | 0.42 | 0.17 | 0.30 |
| 58 | 8.47 | F 85% | 0.32 | 0.05 | 0.59 | 0.32 |
| 59 | 8.65 | F 89% | 0.27 | 0.35 | 0.00 | 0.21 |
| 60 | 8.88 | F 92% | 0.22 | 0.33 | 0.29 | 0.28 |
| 61 | 8.98 | F 90% | 0.25 | 0.46 | 0.26 | 0.32 |
| 62 | 9.08 | F 85% | 0.32 | 0.91 | 0.14 | 0.46 |
| 63 | 9.17 | F 83% | 0.43 | 0.50 | 0.50 | 0.48 |
| 64 | 9.28 | F 88% | 0.85 | 0.46 | 0.70 | 0.67 |
| 65 | 9.31 | F 91% | 0.31 | 0.31 | 0.61 | 0.41 |
| 66 | 9.52 | F 77% | 0.31 | 0.66 | 0.65 | 0.54 |
| 67 | 9.60 | F 74% | 0.74 | 0.75 | 0.08 | 0.52 |
| 68 | 9.94 | F 81% | 0.30 | 0.89 | 0.96 | 0.72 |
| 69 | 10.07 | F 91% | 0.10 | 0.88 | 0.27 | 0.42 |
| 70 | 10.26 | F 79% | 0.40 | 0.34 | 0.22 | 0.32 |
| 71 | 10.45 | F 83% | 0.12 | 0.33 | 0.00 | 0.15 |
| 72 | 10.54 | F 77% | 0.30 | 0.52 | 0.28 | 0.37 |
| 73 | 10.80 | F 73% | 0.58 | 0.62 | 1.02 | 0.74 |
| 74 | 10.90 | F 79% | 0.75 | 0.82 | 0.40 | 0.66 |
| 75 | 11.20 | F 75% | 0.78 | 0.87 | 0.42 | 0.69 |
| 76 | 11.22 | F 80% | 0.77 | 1.62 | 0.36 | 0.92 |
| 77 | 12.12 | F 75% | 0.81 | 1.34 | 1.31 | 1.15 |
| 78 | 13.86 | F 94% | 0.78 | 0.29 | 0.80 | 0.62 |
| 79 | 14.86 | F 96% | 0.35 | 0.53 | 0.75 | 0.54 |
| 80 | 15.07 | F 94% | 0.90 | 1.00 | 0.42 | 0.77 |
| 81 | 15.43 | F 97% | 0.64 | 0.55 | 0.63 | 0.61 |
| 82 | 15.82 | F 82% | 0.49 | 0.81 | 1.14 | 0.81 |
| 83 | 16.09 | F 85% | 0.39 | 0.43 | 0.29 | 0.37 |
| 84 | 16.82 | F 74% | 0.41 | 0.61 | 0.82 | 0.61 |
| 85 | 16.90 | F 72% | 0.36 | 0.44 | 0.74 | 0.51 |
| 86 | 17.55 | F 60% | 0.75 | 0.39 | 0.49 | 0.54 |
| 87 | 17.59 | F 71% | 0.44 | 0.76 | 0.60 | 0.60 |
| 88 | 17.84 | F 72% | 0.32 | 0.42 | 0.46 | 0.40 |
| 89 | 18.15 | F 69% | 0.30 | 0.43 | 0.46 | 0.40 |
| 90 | 18.56 | F 73% | 0.64 | 0.62 | 0.75 | 0.67 |
| 91 | 18.73 | F 66% | 0.48 | 0.53 | 0.63 | 0.55 |
| 92 | 18.94 | F 68% | 0.37 | 0.13 | 0.54 | 0.35 |
| 93 | 19.09 | F 72% | 0.13 | 0.46 | 0.49 | 0.36 |
| 94 | 19.62 | F 66% | 0.46 | 0.23 | 0.25 | 0.31 |
| 95 | 20.13 | F 88% | 0.24 | 0.32 | 0.48 | 0.35 |
| 96 | 20.46 | F 81% | 0.32 | 0.45 | 0.38 | 0.38 |
| 97 | 20.59 | F 82% | 0.16 | 0.28 | 0.29 | 0.24 |
| 98 | 20.83 | F 97% | 0.09 | 0.27 | 0.23 | 0.20 |
| 99 | 21.35 | F 78% | 0.07 | 0.37 | 0.19 | 0.21 |
| 100 | 22.20 | F 66% | 0.20 | 0.70 | 0.01 | 0.30 |
| 101 | 23.02 | F 64% | 0.17 | 0.34 | 0.16 | 0.23 |
| 102 | 23.27 | F 58% | −0.08 | 0.17 | −0.04 | 0.01 |

Over the whole mesh, with the branches numbered by frequency at each wave vector:

| Branch | Range (THz) | Mean γ | Its standard deviation | Heat capacity at 300 K (k) | Mostly |
| --- | --- | --- | --- | --- | --- |
| 1 | 0.19 to 1.07 | −1.35 | 2.09 | 0.999 | F 62% |
| 2 | 0.32 to 1.28 | −0.42 | 1.33 | 0.998 | F 63% |
| 3 | 0.55 to 1.43 | −0.13 | 0.95 | 0.997 | F 67% |
| 4 | 0.98 to 1.56 | 0.46 | 0.97 | 0.996 | F 66% |
| 5 | 1.38 to 1.69 | 0.67 | 0.71 | 0.995 | F 66% |
| 6 | 1.57 to 1.82 | 1.11 | 0.70 | 0.994 | F 66% |
| 7 | 1.65 to 1.91 | 1.19 | 0.60 | 0.993 | F 69% |
| 8 | 1.77 to 2.00 | 1.27 | 0.58 | 0.992 | F 70% |
| 9 | 1.90 to 2.13 | 1.28 | 0.51 | 0.991 | F 67% |
| 10 | 1.98 to 2.24 | 1.28 | 0.39 | 0.990 | F 68% |
| 11 | 2.14 to 2.34 | 1.19 | 0.41 | 0.989 | F 70% |
| 12 | 2.22 to 2.47 | 1.21 | 0.38 | 0.988 | F 71% |
| 13 | 2.35 to 2.57 | 1.32 | 0.37 | 0.987 | F 69% |
| 14 | 2.50 to 2.69 | 1.42 | 0.28 | 0.986 | F 69% |
| 15 | 2.60 to 2.85 | 1.43 | 0.26 | 0.984 | F 68% |
| 16 | 2.74 to 2.97 | 1.49 | 0.27 | 0.983 | F 64% |
| 17 | 2.85 to 3.12 | 1.60 | 0.24 | 0.981 | F 65% |
| 18 | 2.95 to 3.20 | 1.67 | 0.30 | 0.980 | F 64% |
| 19 | 3.10 to 3.37 | 1.61 | 0.29 | 0.978 | F 64% |
| 20 | 3.23 to 3.47 | 1.56 | 0.28 | 0.976 | F 63% |
| 21 | 3.38 to 3.57 | 1.55 | 0.23 | 0.975 | F 63% |
| 22 | 3.48 to 3.68 | 1.47 | 0.29 | 0.973 | F 64% |
| 23 | 3.57 to 3.79 | 1.55 | 0.25 | 0.972 | F 63% |
| 24 | 3.67 to 3.91 | 1.50 | 0.22 | 0.970 | F 63% |
| 25 | 3.78 to 4.04 | 1.52 | 0.27 | 0.968 | F 63% |
| 26 | 3.91 to 4.13 | 1.42 | 0.27 | 0.966 | F 65% |
| 27 | 4.00 to 4.22 | 1.44 | 0.28 | 0.965 | F 64% |
| 28 | 4.09 to 4.32 | 1.54 | 0.26 | 0.963 | F 63% |
| 29 | 4.26 to 4.47 | 1.36 | 0.25 | 0.960 | F 66% |
| 30 | 4.38 to 4.59 | 1.29 | 0.15 | 0.958 | F 67% |
| 31 | 4.55 to 4.78 | 1.13 | 0.15 | 0.955 | F 80% |
| 32 | 4.63 to 4.87 | 1.36 | 0.17 | 0.953 | F 79% |
| 33 | 4.80 to 4.97 | 1.08 | 0.17 | 0.951 | F 77% |
| 34 | 4.93 to 5.11 | 1.03 | 0.18 | 0.948 | F 80% |
| 35 | 5.05 to 5.25 | 1.25 | 0.16 | 0.945 | F 74% |
| 36 | 5.18 to 5.39 | 1.33 | 0.12 | 0.942 | F 75% |
| 37 | 5.37 to 5.57 | 0.84 | 0.09 | 0.939 | F 83% |
| 38 | 5.50 to 5.70 | 0.84 | 0.11 | 0.936 | F 84% |
| 39 | 5.53 to 5.88 | 0.88 | 0.17 | 0.933 | F 84% |
| 40 | 5.73 to 5.97 | 0.82 | 0.14 | 0.930 | F 82% |
| 41 | 5.94 to 6.13 | 0.85 | 0.08 | 0.926 | F 85% |
| 42 | 6.03 to 6.20 | 0.76 | 0.13 | 0.924 | F 87% |
| 43 | 6.13 to 6.32 | 0.67 | 0.11 | 0.921 | F 89% |
| 44 | 6.27 to 6.44 | 0.68 | 0.11 | 0.918 | F 90% |
| 45 | 6.44 to 6.60 | 1.01 | 0.10 | 0.914 | F 90% |
| 46 | 6.56 to 6.78 | 0.93 | 0.09 | 0.910 | F 89% |
| 47 | 6.84 to 7.00 | 0.65 | 0.20 | 0.904 | F 83% |
| 48 | 7.00 to 7.18 | 0.92 | 0.17 | 0.899 | F 85% |
| 49 | 7.13 to 7.25 | 0.72 | 0.17 | 0.897 | F 89% |
| 50 | 7.21 to 7.37 | 0.68 | 0.09 | 0.894 | F 90% |
| 51 | 7.49 to 7.71 | 0.43 | 0.02 | 0.885 | F 86% |
| 52 | 7.83 to 8.01 | 0.47 | 0.08 | 0.876 | F 73% |
| 53 | 7.99 to 8.18 | 0.23 | 0.08 | 0.872 | F 80% |
| 54 | 8.06 to 8.24 | 0.32 | 0.08 | 0.869 | F 83% |
| 55 | 8.12 to 8.32 | 0.36 | 0.06 | 0.867 | F 83% |
| 56 | 8.27 to 8.42 | 0.33 | 0.07 | 0.864 | F 85% |
| 57 | 8.37 to 8.48 | 0.30 | 0.10 | 0.862 | F 86% |
| 58 | 8.44 to 8.62 | 0.35 | 0.11 | 0.859 | F 86% |
| 59 | 8.59 to 8.75 | 0.35 | 0.07 | 0.854 | F 90% |
| 60 | 8.76 to 8.89 | 0.29 | 0.06 | 0.849 | F 89% |
| 61 | 8.83 to 9.04 | 0.34 | 0.08 | 0.846 | F 86% |
| 62 | 9.05 to 9.13 | 0.49 | 0.11 | 0.841 | F 86% |
| 63 | 9.12 to 9.26 | 0.53 | 0.09 | 0.838 | F 89% |
| 64 | 9.22 to 9.35 | 0.55 | 0.09 | 0.835 | F 89% |
| 65 | 9.32 to 9.45 | 0.48 | 0.05 | 0.832 | F 86% |
| 66 | 9.42 to 9.60 | 0.50 | 0.06 | 0.827 | F 82% |
| 67 | 9.58 to 9.83 | 0.52 | 0.04 | 0.821 | F 79% |
| 68 | 9.82 to 9.99 | 0.56 | 0.06 | 0.814 | F 78% |
| 69 | 10.02 to 10.18 | 0.44 | 0.03 | 0.809 | F 89% |
| 70 | 10.22 to 10.31 | 0.32 | 0.02 | 0.803 | F 80% |
| 71 | 10.43 to 10.53 | 0.16 | 0.06 | 0.795 | F 85% |
| 72 | 10.53 to 10.68 | 0.43 | 0.07 | 0.791 | F 79% |
| 73 | 10.80 to 10.94 | 0.72 | 0.02 | 0.783 | F 74% |
| 74 | 10.90 to 11.09 | 0.74 | 0.06 | 0.777 | F 79% |
| 75 | 11.16 to 11.35 | 0.78 | 0.05 | 0.769 | F 75% |
| 76 | 11.23 to 11.53 | 0.77 | 0.06 | 0.765 | F 74% |
| 77 | 12.10 to 12.21 | 1.15 | 0.01 | 0.736 | F 78% |
| 78 | 13.83 to 13.91 | 0.66 | 0.01 | 0.674 | F 94% |
| 79 | 14.84 to 14.97 | 0.60 | 0.04 | 0.636 | F 96% |
| 80 | 15.06 to 15.32 | 0.69 | 0.05 | 0.626 | F 94% |
| 81 | 15.36 to 15.56 | 0.56 | 0.04 | 0.615 | F 95% |
| 82 | 15.71 to 16.02 | 0.75 | 0.06 | 0.602 | F 84% |
| 83 | 15.94 to 16.32 | 0.48 | 0.05 | 0.593 | F 83% |
| 84 | 16.70 to 17.18 | 0.54 | 0.03 | 0.563 | F 75% |
| 85 | 16.85 to 17.57 | 0.51 | 0.02 | 0.552 | F 75% |
| 86 | 17.44 to 17.91 | 0.51 | 0.06 | 0.533 | F 67% |
| 87 | 17.59 to 18.11 | 0.51 | 0.07 | 0.527 | F 70% |
| 88 | 17.84 to 18.39 | 0.45 | 0.05 | 0.518 | F 68% |
| 89 | 18.16 to 18.66 | 0.51 | 0.05 | 0.509 | F 69% |
| 90 | 18.49 to 18.85 | 0.51 | 0.05 | 0.498 | F 69% |
| 91 | 18.70 to 19.05 | 0.47 | 0.07 | 0.491 | F 69% |
| 92 | 18.93 to 19.29 | 0.43 | 0.05 | 0.484 | F 69% |
| 93 | 19.12 to 19.70 | 0.42 | 0.03 | 0.472 | F 74% |
| 94 | 19.56 to 20.03 | 0.39 | 0.03 | 0.461 | F 76% |
| 95 | 19.87 to 20.34 | 0.33 | 0.04 | 0.449 | F 79% |
| 96 | 20.23 to 20.52 | 0.30 | 0.03 | 0.440 | F 82% |
| 97 | 20.49 to 20.85 | 0.30 | 0.06 | 0.432 | F 83% |
| 98 | 20.83 to 21.27 | 0.22 | 0.04 | 0.424 | F 89% |
| 99 | 21.10 to 21.73 | 0.27 | 0.04 | 0.409 | F 67% |
| 100 | 21.85 to 22.19 | 0.24 | 0.02 | 0.391 | F 71% |
| 101 | 22.88 to 23.21 | 0.27 | 0.04 | 0.359 | F 67% |
| 102 | 23.30 to 23.96 | 0.00 | 0.05 | 0.338 | F 57% |

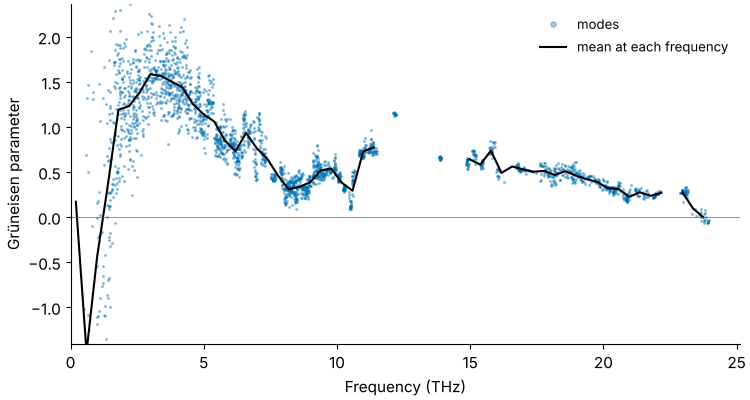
The volume Grüneisen parameters of 2,500 modes of S33 picked at random from the mesh, of which 25 lie outside the plot. A positive one softens as the crystal swells. Modes with a negative one hold 3.1% of the heat capacity at 300 K.

#### Expansion to first order

Warming at a fixed cell builds up a thermal pressure, positive in compression, whose slope with temperature is Σ c·γᵢ/V over the modes, where c is a mode's heat capacity. Letting the cell yield turns that into α = S·Σ c·γ/V. At 300 K, Cv = 2.4389 k per atom and V = 14.037 Å³ per atom, so Cv/V = 2.3989 MPa/K.

| Direction | γ, weighted by heat capacity | Thermal pressure's slope (MPa/K) | α (10⁻⁶/K) |
| --- | --- | --- | --- |
| xx | 0.643 | 1.544 | 0.32 |
| yy | 0.940 | 2.256 | 34.84 |
| zz | 0.847 | 2.033 | 8.06 |
| yz | 0.257 | 0.616 | 52.02 |
| xz | 0.164 | 0.395 | 24.71 |
| xy | 0.231 | 0.554 | 32.58 |

The first three add up to a volume coefficient of 43.2×10⁻⁶/K, and the shears are engineering strains. The tensor's principal values are −9.3, −5.3, 57.9×10⁻⁶/K. Zero-point motion alone swells the static cell by 0.88% in volume. The heat capacity at constant pressure adds T·V·α·C·α, which is 0.0474 k per atom at 300 K.

| T (K) | γ = αBV/Cv | α along a (10⁻⁶/K) | along b | along c | α volume | Volume over the static one (%) | Cp (J/(K mol of atoms)) |
| --- | --- | --- | --- | --- | --- | --- | --- |
| 30 | 0.199 | −9.28 | 7.12 | −15.11 | 1.56 | 0.883 | 2.352 |
| 40 | 0.468 | −9.58 | 9.82 | −15.72 | 5.70 | 0.886 | 3.657 |
| 50 | 0.602 | −9.15 | 11.92 | −15.36 | 9.93 | 0.894 | 4.954 |
| 75 | 0.710 | −7.18 | 15.38 | −13.43 | 18.84 | 0.931 | 7.980 |
| 100 | 0.718 | −5.45 | 17.64 | −11.64 | 25.20 | 0.986 | 10.571 |
| 125 | 0.707 | −4.18 | 19.32 | −10.26 | 29.80 | 1.055 | 12.719 |
| 150 | 0.693 | −3.25 | 20.64 | −9.21 | 33.25 | 1.134 | 14.504 |
| 200 | 0.668 | −2.00 | 22.54 | −7.71 | 38.05 | 1.313 | 17.262 |
| 250 | 0.650 | −1.23 | 23.80 | −6.71 | 41.14 | 1.512 | 19.239 |
| 300 | 0.637 | −0.73 | 24.67 | −6.03 | 43.22 | 1.723 | 20.672 |
| 350 | 0.628 | −0.40 | 25.29 | −5.55 | 44.66 | 1.943 | 21.731 |
| 400 | 0.622 | −0.17 | 25.73 | −5.20 | 45.69 | 2.169 | 22.530 |
| 450 | 0.617 | 0.00 | 26.06 | −4.95 | 46.45 | 2.400 | 23.149 |
| 500 | 0.614 | 0.12 | 26.31 | −4.76 | 47.02 | 2.633 | 23.640 |

Under 30 K the mesh is too coarse for the few modes that count. By 600 K the strain from warming has passed 1.7% in the mean or 3% in one direction, and a theory of first order gives no value.

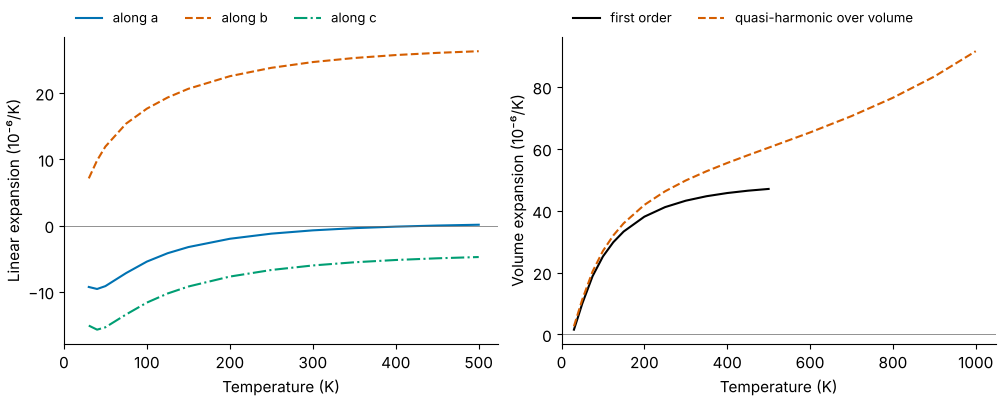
The coefficients of thermal expansion of S33, along the conventional cell's axes to first order (left) and of its volume (right). The first-order curves end before the strain from warming passes 1.7% in the mean or 3% in one direction. The quasi-harmonic curve ends where its least free energy leaves the volumes in the fit, or at 1,000 K.

#### The quasi-harmonic approximation over volume

At each of these volumes the cell's shape and the atoms were relaxed in the static potential, and the phonons were calculated again. Energies are in meV per atom, the static one being measured from the static minimum.

| Change (%) | Volume (Å³/atom) | Static energy | Static pressure (GPa) | Lowest mode (THz) | Mean (THz) | Phonons' free energy at 0 K | 300 K | 600 K | 900 K | In the fit |
| --- | --- | --- | --- | --- | --- | --- | --- | --- | --- | --- |
| −3.5 | 13.545 | 1.99 | 1.281 | 0.36i | 9.204 | 57.10 | 18.40 | −84.96 | −225.92 | no |
| −2.0 | 13.756 | 0.65 | 0.749 | 0.18 | 9.144 | 56.73 | 17.87 | −85.91 | −227.33 | yes |
| −1.0 | 13.896 | 0.16 | 0.367 | 0.20 | 9.097 | 56.43 | 17.26 | −87.03 | −228.97 | yes |
| 0.0 | 14.037 | 0.00 | 0.000 | 0.18 | 9.051 | 56.15 | 16.70 | −88.03 | −230.44 | yes |
| 1.0 | 14.177 | 0.15 | −0.353 | 0.21 | 9.010 | 55.89 | 16.33 | −88.67 | −231.37 | yes |
| 2.0 | 14.317 | 0.61 | −0.695 | 0.21 | 8.963 | 55.60 | 15.70 | −89.83 | −233.08 | yes |
| 3.5 | 14.528 | 1.85 | −1.181 | 0.20 | 8.897 | 55.19 | 14.82 | −91.43 | −235.42 | yes |
| 5.0 | 14.739 | 3.70 | −1.621 | 0.21 | 8.832 | 54.79 | 13.90 | −93.10 | −237.90 | yes |
| 7.0 | 15.019 | 7.00 | −2.131 | 0.19 | 8.756 | 54.32 | 12.76 | −95.22 | −241.01 | yes |
| 9.5 | 15.370 | 11.34 | −2.508 | 0.20 | 8.743 | 54.24 | 12.52 | −95.66 | −241.67 | no |

Modes that are imaginary or under 0.1 THz are left out of the sums, and take their entropy with them. So the fit uses the longest run of volumes round the static one in which a real lowest mode keeps a third of its frequency, the share that is left out changes by under 0.05%, the cell relaxed, and the results lie on smooth curves.

The static energy is fitted by a third-order Birch–Murnaghan curve, which gives the calculated pressures within 0.03 GPa, and the phonons' free energy by a parabola, which misses it at 300 K by at most 0.098 meV per atom. Their sum F is least at the equilibrium volume. There B = V·∂²F/∂V², α = (∂s/∂V)/B with s the entropy, and Cp = Cv + T·V·B·α².

| T (K) | Volume (Å³/atom) | B (GPa) | α volume (10⁻⁶/K) | The same to first order | Cp (J/(K mol of atoms)) |
| --- | --- | --- | --- | --- | --- |
| 0 | 14.1599 | 35.8 | 0.0 | 0.0 | 0.000 |
| 50 | 14.1618 | 35.5 | 11.3 | 9.9 | 4.981 |
| 75 | 14.1675 | 35.3 | 20.4 | 18.8 | 8.001 |
| 100 | 14.1757 | 35.0 | 27.0 | 25.2 | 10.576 |
| 125 | 14.1864 | 34.7 | 32.0 | 29.8 | 12.707 |
| 150 | 14.1984 | 34.4 | 35.9 | 33.3 | 14.474 |
| 200 | 14.2262 | 33.9 | 41.9 | 38.1 | 17.198 |
| 250 | 14.2575 | 33.3 | 46.3 | 41.1 | 19.141 |
| 300 | 14.2919 | 32.6 | 49.8 | 43.2 | 20.544 |
| 350 | 14.3286 | 32.0 | 52.7 | 44.7 | 21.575 |
| 400 | 14.3674 | 31.4 | 55.4 | 45.7 | 22.352 |
| 450 | 14.4081 | 30.7 | 57.9 | 46.4 | 22.953 |
| 500 | 14.4508 | 30.0 | 60.3 | 47.0 | 23.433 |
| 600 | 14.5417 | 28.7 | 65.3 | none | 24.161 |
| 700 | 14.6409 | 27.2 | 70.5 | none | 24.716 |
| 800 | 14.7489 | 25.8 | 76.5 | none | 25.191 |
| 900 | 14.8670 | 24.2 | 83.3 | none | 25.646 |
| 1000 | 14.9972 | 22.6 | 91.5 | none | 26.124 |

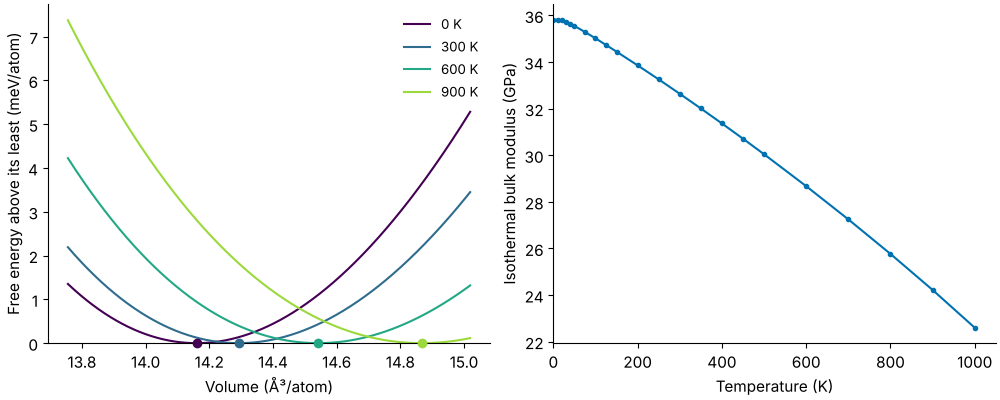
The fitted quasi-harmonic free energy of S33 against volume, each curve measured from its own lowest value, with a dot on each minimum that lies inside the range (left). The bulk modulus is the curvature at the minimum (right).

#### Error bars

The first-order calculation was repeated with a supercell of 1122 atoms, a mesh of 8×6×4 and strains of ±1.0%. Its lowest mode is 0.24 THz. At 300 K the two runs give the following.

| Run | α along a (10⁻⁶/K) | along b | along c | α volume | γ = αBV/Cv | Static B (GPa) | Cp (J/(K mol of atoms)) | Entropy (J/(K mol of atoms)) |
| --- | --- | --- | --- | --- | --- | --- | --- | --- |
| Main | −0.73 | 24.67 | −6.03 | 43.22 | 0.64 | 35.37 | 20.67 | 25.32 |
| Repeated | 7.98 | 23.95 | −6.08 | 43.54 | 0.65 | 35.77 | 20.59 | 25.32 |

The fit over volume was repeated without an outer volume.

| Fit | B (GPa) | α volume (10⁻⁶/K) |
| --- | --- | --- |
| All volumes | 32.64 | 49.76 |
| Without the smallest | 32.31 | 48.94 |
| Without the largest | 32.21 | 50.87 |

| Value | Source | Arithmetic | Change |
| --- | --- | --- | --- |
| Volume expansion, first order (10⁻⁶/K) | supercell, mesh and strain | 43.54 − 43.22 | 0.32 |
| Volume expansion, first order (10⁻⁶/K) | the two theories | 49.76 − 43.22 | 6.54 |
| Volume expansion, quasi-harmonic over volume (10⁻⁶/K) | the two theories | 43.22 − 49.76 | −6.54 |
| Volume expansion, quasi-harmonic over volume (10⁻⁶/K) | the fit's range | 50.87 − 49.76 | 1.11 |
| Grüneisen parameter, αBV/Cv | supercell, mesh and strain | 0.65 − 0.64 | 0.01 |
| Grüneisen parameter, αBV/Cv | the two theories | 6.54 × 0.0147, which is BV/Cv in 10⁶ K | 0.10 |
| Cp (J/(K mol of atoms)) | supercell, mesh and strain | 20.59 − 20.67 | −0.08 |
| Cp (J/(K mol of atoms)) | the expansion's bar | 2 × 6.55/72.58 × 0.39, which is Cp − Cv; 72.58 is the sum of the principal expansions without their signs | 0.07 |
| Vibrational entropy (J/(K mol of atoms)) | supercell, mesh and strain | 25.32 − 25.32 | 0.00 |
| Static bulk modulus (GPa) | supercell, mesh and strain | 35.77 − 35.37 | 0.40 |
| Bulk modulus, quasi-harmonic over volume (GPa) | the fit's range | 32.21 − 32.64 | −0.43 |

A value's bar is the root of the sum of the squares of its changes, and at least one in the last place that is printed.

### The polymorph's values

| At 300 K | Value | Error bar | The bar covers |
| --- | --- | --- | --- |
| Volume expansion, first order (10⁻⁶/K) | 43.2 | ±6.5 | supercell, mesh and strain; the two theories |
| Volume expansion, quasi-harmonic over volume (10⁻⁶/K) | 49.8 | ±6.6 | the two theories; the fit's range |
| Grüneisen parameter, αBV/Cv | 0.64 | ±0.10 | supercell, mesh and strain; the two theories |
| Cp (J/(K mol of atoms)) | 20.67 | ±0.11 | supercell, mesh and strain; the expansion's bar |
| Vibrational entropy (J/(K mol of atoms)) | 25.32 | ±0.01 | supercell, mesh and strain |
| Static bulk modulus (GPa) | 35.4 | ±0.4 | supercell, mesh and strain |
| Bulk modulus, quasi-harmonic over volume (GPa) | 32.6 | ±0.4 | the fit's range |
| Cp (J/(g K)) | 0.695 | ±0.004 | supercell, mesh and strain; the expansion's bar |
| Debye temperature of the hot limit, from the mean square frequency (K) | 680 | not calculated | nothing |

The linear expansion of S33 at 300 K, to first order and in 10⁻⁶/K, is:

| Run | Along a | Along b | Along c | Least principal value | Middle | Greatest |
| --- | --- | --- | --- | --- | --- | --- |
| Main | −0.7 | 24.7 | −6.0 | −9.3 | −5.3 | 57.9 |
| Repeated with other settings | 8.0 | 24.0 | −6.1 | −6.7 | 2.5 | 47.7 |

As a test, six supercells were drawn from the harmonic phonons' own distribution of displacements, with zero-point motion. This is the rms force that the harmonic constants miss in them, as a share of the whole, at the first of 100, 300 and 600 K where it passes 40%. The test's supercell is smaller than the phonons', and has harmonic constants of its own. A large share need not shift an element's mean frequency much.

| T (K) | All atoms of S33 | F | V | Sr |
| --- | --- | --- | --- | --- |
| 300 | 39% | 43% | 32% | 41% |
| 600 | 52% | 57% | 42% | 53% |

No bar covers anharmonicity beyond the quasi-harmonic level or the functional's error. For these phonons DFT's structure of S33 was relaxed afresh in the learned potential, which changed it by 4.2% in volume and up to 0.83 Å in an atom's place. The phonons are those of the result, which can differ from the search's structure too. The potential has no spins, so magnetic order, its heat capacity and its coupling to the lattice are left out. In S33 52% of the rms force at 600 K isn't harmonic, so its values at that temperature and above are rough. For F in S33 43% of the rms force isn't harmonic at 300 K, so that element's motion is rough from there. No separate long-range electric term is added to the phonons, so the splitting of longitudinal from transverse optical modes is missing at Γ and rough near it. Values above room temperature assume that the phase survives.

Relaxed in the learned potential, S33 has the same structure as S42 and S4, with no atom over 0.01 Å from its counterpart. So these values are that one structure's, and can't tell those polymorphs apart.

## Thermal conductivity of the lattice of polymorph S33

The phonons here are calculated in the learned interatomic potential that was used for the structure search.

Phonons carry heat in two ways. Each mode travels as a particle until it is scattered, which gives κ = Σ c·v·v·τ/V from its heat capacity c, group velocity v and lifetime τ. Where branches lie closer together than their widths, heat also passes between them like a wave. That second part, the coherence, comes from the terms of the Green–Kubo formula that join two different branches at one wave vector, each weighted by a Lorentzian of their difference in frequency with the sum of their widths. It is negligible in simple crystals, but its share grows with temperature, and it can dominate in large or soft cells. Both need the modes' widths, and so the cubic part of the energy.

### Polymorph S33

The structure (34 atoms in the primitive cell) is at rest in the potential, and its harmonic constants come from a supercell of 2720 atoms.

#### How anharmonic it is

Six supercells were drawn at each temperature from the harmonic phonons' own distribution of displacements, with zero-point motion and without modes under 0.3 THz. The measure is the rms of the force that the harmonic constants miss, over the rms of the whole force. The test's supercell is smaller than the phonons', and has harmonic constants of its own. Perturbation theory is taken here to be rough where that passes 0.4.

| T (K) | All atoms | F | V | Sr |
| --- | --- | --- | --- | --- |
| 100 | 0.218 | 0.226 | 0.205 | 0.250 |
| 300 | 0.391 | 0.431 | 0.319 | 0.409 |
| 600 | 0.519 | 0.565 | 0.423 | 0.534 |

#### Third-order force constants

Each atom of the primitive cell was moved by ±0.03 Å along each axis, together with each atom within 5.18 Å of it, in a supercell of 170 atoms. That took 50,544 supercells. From the force F on a third atom, Φ = −[F(+,+) − F(+,−) − F(−,+) + F(−,−)]/(4h²), where h is the step. The constants were kept for the 27,958 ordered sets of three atoms, the first in the primitive cell, that all lie within that range of one another. They should not depend on the order of the three, and averaging over the orders changed them by 0.56%. They should also sum to zero over any one atom, since moving the whole crystal costs nothing. The cut-off breaks that rule slightly, and restoring it changed them by 1.27%.

#### Widths

A mode decays into two others, or merges with one, at a rate given by the golden rule, and its width is that rate over 2π. The sum runs over a mesh of 160 wave vectors, of which 82 are distinct, with tetrahedra for the conservation of energy. Natural isotopes add a width that doesn't depend on temperature. Widths here are full widths in THz, and a lifetime is τ = 1/(2π × width). These are the optical modes at Γ. The rule fails for a mode that is wider than its frequency, and overstates the isotopes' width in a flat branch. No separate long-range electric term is added to the phonons, so the splitting of longitudinal from transverse optical modes is missing at Γ and rough near it.

| Mode | THz | Width at 100 K | 300 K | 600 K | From isotopes | Lifetime at 300 K (ps) |
| --- | --- | --- | --- | --- | --- | --- |
| 4 | 1.00 | 0.2314 | 0.7248 | overdamped | 0.0000 | 0.220 |
| 5 | 1.40 | 0.0593 | 0.1976 | 0.4005 | 0.0000 | 0.805 |
| 6 | 1.62 | 0.1165 | 0.3752 | 0.7584 | 0.0000 | 0.424 |
| 7 | 1.70 | 0.0671 | 0.2254 | 0.4579 | 0.0000 | 0.706 |
| 8 | 1.84 | 0.0630 | 0.2083 | 0.4220 | 0.0000 | 0.764 |
| 9 | 2.07 | 0.0742 | 0.2482 | 0.5036 | 0.0000 | 0.641 |
| 10 | 2.20 | 0.1006 | 0.3279 | 0.6642 | 0.0000 | 0.485 |
| 11 | 2.24 | 0.1010 | 0.3218 | 0.6492 | 0.0000 | 0.495 |
| 12 | 2.38 | 0.0796 | 0.2637 | 0.5346 | 0.0001 | 0.603 |
| 13 | 2.51 | 0.0815 | 0.2654 | 0.5367 | 0.0000 | 0.600 |
| 14 | 2.66 | 0.0816 | 0.2672 | 0.5409 | 0.0000 | 0.596 |
| 15 | 2.79 | 0.0896 | 0.2881 | 0.5821 | 0.0000 | 0.552 |
| 16 | 2.84 | 0.0801 | 0.2693 | 0.5476 | 0.0001 | 0.591 |
| 17 | 2.92 | 0.1009 | 0.3265 | 0.6605 | 0.0000 | 0.487 |
| 18 | 3.16 | 0.1158 | 0.3737 | 0.7558 | 0.0000 | 0.426 |
| 19 | 3.24 | 0.1150 | 0.3726 | 0.7550 | 0.0002 | 0.427 |
| 20 | 3.32 | 0.1059 | 0.3512 | 0.7127 | 0.0000 | 0.453 |
| 21 | 3.54 | 0.0941 | 0.3127 | 0.6352 | 0.0001 | 0.509 |
| 22 | 3.66 | 0.0838 | 0.2905 | 0.5956 | 0.0001 | 0.548 |
| 23 | 3.72 | 0.0648 | 0.2165 | 0.4408 | 0.0001 | 0.735 |
| 24 | 3.86 | 0.1027 | 0.3434 | 0.6985 | 0.0002 | 0.463 |
| 25 | 3.93 | 0.1056 | 0.3565 | 0.7255 | 0.0001 | 0.446 |
| 26 | 4.07 | 0.1454 | 0.4739 | 0.9620 | 0.0003 | 0.336 |
| 27 | 4.18 | 0.0959 | 0.3160 | 0.6419 | 0.0001 | 0.504 |
| 28 | 4.19 | 0.1195 | 0.3922 | 0.7959 | 0.0001 | 0.406 |
| 29 | 4.24 | 0.1181 | 0.3823 | 0.7752 | 0.0002 | 0.416 |
| 30 | 4.49 | 0.1003 | 0.3310 | 0.6733 | 0.0003 | 0.480 |
| 31 | 4.64 | 0.1028 | 0.3318 | 0.6741 | 0.0000 | 0.480 |
| 32 | 4.75 | 0.1477 | 0.4653 | 0.9413 | 0.0000 | 0.342 |
| 33 | 4.89 | 0.1398 | 0.4524 | 0.9185 | 0.0001 | 0.352 |
| 34 | 5.00 | 0.1475 | 0.4628 | 0.9361 | 0.0001 | 0.344 |
| 35 | 5.13 | 0.1220 | 0.4205 | 0.8689 | 0.0002 | 0.378 |
| 36 | 5.22 | 0.1231 | 0.4076 | 0.8330 | 0.0001 | 0.390 |
| 37 | 5.49 | 0.1519 | 0.5028 | 1.0254 | 0.0000 | 0.317 |
| 38 | 5.54 | 0.1252 | 0.4114 | 0.8409 | 0.0000 | 0.387 |
| 39 | 5.80 | 0.1171 | 0.3813 | 0.7786 | 0.0000 | 0.417 |
| 40 | 5.85 | 0.1241 | 0.3915 | 0.7932 | 0.0001 | 0.406 |
| 41 | 5.94 | 0.1438 | 0.4539 | 0.9212 | 0.0000 | 0.351 |
| 42 | 6.09 | 0.1335 | 0.4301 | 0.8752 | 0.0000 | 0.370 |
| 43 | 6.13 | 0.1613 | 0.5091 | 1.0308 | 0.0000 | 0.313 |
| 44 | 6.31 | 0.1254 | 0.3969 | 0.8064 | 0.0000 | 0.401 |
| 45 | 6.56 | 0.1917 | 0.5892 | 1.1912 | 0.0000 | 0.270 |
| 46 | 6.66 | 0.1436 | 0.4345 | 0.8770 | 0.0000 | 0.366 |
| 47 | 6.86 | 0.1832 | 0.5573 | 1.1261 | 0.0000 | 0.286 |
| 48 | 7.18 | 0.1663 | 0.5082 | 1.0261 | 0.0000 | 0.313 |
| 49 | 7.26 | 0.1627 | 0.4745 | 0.9514 | 0.0000 | 0.335 |
| 50 | 7.32 | 0.1178 | 0.3564 | 0.7197 | 0.0000 | 0.447 |
| 51 | 7.58 | 0.1702 | 0.5000 | 1.0051 | 0.0000 | 0.318 |
| 52 | 7.91 | 0.1367 | 0.4229 | 0.8602 | 0.0000 | 0.376 |
| 53 | 8.02 | 0.1150 | 0.3343 | 0.6732 | 0.0000 | 0.476 |
| 54 | 8.21 | 0.1163 | 0.3444 | 0.6992 | 0.0000 | 0.462 |
| 55 | 8.26 | 0.1355 | 0.4059 | 0.8250 | 0.0000 | 0.392 |
| 56 | 8.32 | 0.1216 | 0.3276 | 0.6506 | 0.0000 | 0.486 |
| 57 | 8.42 | 0.1220 | 0.3298 | 0.6558 | 0.0000 | 0.483 |
| 58 | 8.47 | 0.1094 | 0.3208 | 0.6476 | 0.0000 | 0.496 |
| 59 | 8.65 | 0.1459 | 0.4158 | 0.8332 | 0.0000 | 0.383 |
| 60 | 8.88 | 0.1276 | 0.3607 | 0.7240 | 0.0000 | 0.441 |
| 61 | 8.98 | 0.1498 | 0.4301 | 0.8637 | 0.0000 | 0.370 |
| 62 | 9.08 | 0.1579 | 0.4455 | 0.8935 | 0.0000 | 0.357 |
| 63 | 9.17 | 0.1375 | 0.3760 | 0.7528 | 0.0000 | 0.423 |
| 64 | 9.28 | 0.1564 | 0.4409 | 0.8876 | 0.0000 | 0.361 |
| 65 | 9.31 | 0.1173 | 0.3192 | 0.6372 | 0.0000 | 0.499 |
| 66 | 9.52 | 0.1699 | 0.4900 | 0.9889 | 0.0000 | 0.325 |
| 67 | 9.60 | 0.1794 | 0.5016 | 1.0073 | 0.0000 | 0.317 |
| 68 | 9.94 | 0.1728 | 0.4838 | 0.9831 | 0.0000 | 0.329 |
| 69 | 10.07 | 0.2006 | 0.6086 | 1.2308 | 0.0000 | 0.262 |
| 70 | 10.26 | 0.1413 | 0.3568 | 0.7045 | 0.0001 | 0.446 |
| 71 | 10.45 | 0.1312 | 0.3720 | 0.7496 | 0.0000 | 0.428 |
| 72 | 10.54 | 0.1683 | 0.4611 | 0.9244 | 0.0000 | 0.345 |
| 73 | 10.80 | 0.1797 | 0.4982 | 1.0025 | 0.0000 | 0.319 |
| 74 | 10.90 | 0.2050 | 0.5364 | 1.0693 | 0.0000 | 0.297 |
| 75 | 11.20 | 0.3014 | 0.7921 | 1.5772 | 0.0000 | 0.201 |
| 76 | 11.22 | 0.3174 | 0.8491 | 1.7011 | 0.0000 | 0.187 |
| 77 | 12.12 | 0.3301 | 0.8815 | 1.7779 | 0.0000 | 0.181 |
| 78 | 13.86 | 0.1515 | 0.4299 | 0.8757 | 0.0000 | 0.370 |
| 79 | 14.86 | 0.3429 | 0.7842 | 1.5322 | 0.0000 | 0.203 |
| 80 | 15.07 | 0.2574 | 0.6200 | 1.2250 | 0.0000 | 0.257 |
| 81 | 15.43 | 0.1641 | 0.3819 | 0.7505 | 0.0000 | 0.417 |
| 82 | 15.82 | 0.1661 | 0.4610 | 0.9448 | 0.0000 | 0.345 |
| 83 | 16.09 | 0.1478 | 0.3479 | 0.6818 | 0.0000 | 0.457 |
| 84 | 16.82 | 0.3668 | 0.7873 | 1.5103 | 0.0000 | 0.202 |
| 85 | 16.90 | 0.2599 | 0.5513 | 1.0526 | 0.0001 | 0.289 |
| 86 | 17.55 | 0.1430 | 0.3262 | 0.6310 | 0.0000 | 0.488 |
| 87 | 17.59 | 0.1196 | 0.3050 | 0.6045 | 0.0000 | 0.522 |
| 88 | 17.84 | 0.1221 | 0.2893 | 0.5654 | 0.0000 | 0.550 |
| 89 | 18.15 | 0.1559 | 0.3767 | 0.7376 | 0.0000 | 0.422 |
| 90 | 18.56 | 0.1655 | 0.4170 | 0.8172 | 0.0000 | 0.382 |
| 91 | 18.73 | 0.2078 | 0.4971 | 0.9671 | 0.0000 | 0.320 |
| 92 | 18.94 | 0.2002 | 0.4815 | 0.9395 | 0.0000 | 0.330 |
| 93 | 19.09 | 0.1330 | 0.3279 | 0.6403 | 0.0000 | 0.485 |
| 94 | 19.62 | 0.1878 | 0.4150 | 0.7935 | 0.0000 | 0.383 |
| 95 | 20.13 | 0.1245 | 0.2661 | 0.5033 | 0.0000 | 0.598 |
| 96 | 20.46 | 0.1191 | 0.2576 | 0.4888 | 0.0000 | 0.618 |
| 97 | 20.59 | 0.1009 | 0.1997 | 0.3717 | 0.0000 | 0.797 |
| 98 | 20.83 | 0.3013 | 0.5444 | 0.9922 | 0.0000 | 0.292 |
| 99 | 21.35 | 0.3601 | 0.7435 | 1.3983 | 0.0000 | 0.214 |
| 100 | 22.20 | 0.3890 | 0.6860 | 1.2427 | 0.0000 | 0.232 |
| 101 | 23.02 | 0.1566 | 0.2875 | 0.5233 | 0.0002 | 0.553 |
| 102 | 23.27 | 0.1049 | 0.1881 | 0.3405 | 0.0000 | 0.846 |

Over the whole mesh at 300 K, with the branches numbered by frequency and the means weighted by heat capacity:

| Branch | Mean THz | Heat capacity (kJ/(m³ K)) | Mean speed (km/s) | Mean width (THz) | Particle conductivity (mW/(m K)) |
| --- | --- | --- | --- | --- | --- |
| 1 | 0.73 | 28.7 | 1.132 | 0.3433 | 15.5 |
| 2 | 1.00 | 28.7 | 0.983 | 0.2469 | 23.3 |
| 3 | 1.23 | 28.7 | 0.801 | 0.3145 | 8.5 |
| 4 | 1.39 | 28.8 | 0.760 | 0.2960 | 7.3 |
| 5 | 1.53 | 28.8 | 0.636 | 0.2743 | 3.2 |
| 6 | 1.68 | 28.8 | 0.581 | 0.2929 | 2.3 |
| 7 | 1.79 | 28.7 | 0.502 | 0.3080 | 1.6 |
| 8 | 1.90 | 28.7 | 0.458 | 0.3024 | 1.4 |
| 9 | 2.01 | 28.7 | 0.517 | 0.2946 | 1.9 |
| 10 | 2.13 | 28.7 | 0.490 | 0.2939 | 1.6 |
| 11 | 2.24 | 28.6 | 0.459 | 0.2836 | 1.4 |
| 12 | 2.36 | 28.6 | 0.453 | 0.3169 | 1.3 |
| 13 | 2.47 | 28.6 | 0.425 | 0.3225 | 1.0 |
| 14 | 2.59 | 28.5 | 0.396 | 0.3075 | 1.0 |
| 15 | 2.72 | 28.5 | 0.480 | 0.3055 | 1.5 |
| 16 | 2.86 | 28.4 | 0.484 | 0.3002 | 1.5 |
| 17 | 2.98 | 28.4 | 0.485 | 0.3180 | 1.4 |
| 18 | 3.09 | 28.3 | 0.475 | 0.3216 | 1.3 |
| 19 | 3.22 | 28.3 | 0.448 | 0.3479 | 1.1 |
| 20 | 3.35 | 28.2 | 0.515 | 0.3271 | 1.5 |
| 21 | 3.47 | 28.2 | 0.439 | 0.3186 | 1.1 |
| 22 | 3.58 | 28.2 | 0.348 | 0.3214 | 0.7 |
| 23 | 3.68 | 28.1 | 0.420 | 0.3316 | 1.0 |
| 24 | 3.80 | 28.1 | 0.438 | 0.3305 | 1.0 |
| 25 | 3.91 | 28.0 | 0.415 | 0.3492 | 0.9 |
| 26 | 4.01 | 28.0 | 0.341 | 0.3385 | 0.6 |
| 27 | 4.11 | 27.9 | 0.396 | 0.3543 | 0.8 |
| 28 | 4.23 | 27.8 | 0.345 | 0.3612 | 0.6 |
| 29 | 4.36 | 27.8 | 0.360 | 0.3678 | 0.7 |
| 30 | 4.51 | 27.7 | 0.329 | 0.3493 | 0.5 |
| 31 | 4.67 | 27.6 | 0.313 | 0.3855 | 0.5 |
| 32 | 4.78 | 27.6 | 0.311 | 0.3980 | 0.4 |
| 33 | 4.88 | 27.5 | 0.237 | 0.3805 | 0.3 |
| 34 | 5.01 | 27.4 | 0.316 | 0.3964 | 0.5 |
| 35 | 5.15 | 27.3 | 0.338 | 0.4251 | 0.5 |
| 36 | 5.29 | 27.3 | 0.348 | 0.4063 | 0.5 |
| 37 | 5.46 | 27.2 | 0.295 | 0.4153 | 0.4 |
| 38 | 5.61 | 27.1 | 0.304 | 0.4481 | 0.4 |
| 39 | 5.71 | 27.0 | 0.391 | 0.4351 | 0.6 |
| 40 | 5.84 | 26.9 | 0.337 | 0.4558 | 0.4 |
| 41 | 6.03 | 26.8 | 0.282 | 0.4623 | 0.3 |
| 42 | 6.12 | 26.7 | 0.242 | 0.4088 | 0.2 |
| 43 | 6.25 | 26.6 | 0.275 | 0.4458 | 0.3 |
| 44 | 6.36 | 26.6 | 0.264 | 0.4440 | 0.3 |
| 45 | 6.52 | 26.4 | 0.236 | 0.5244 | 0.2 |
| 46 | 6.68 | 26.3 | 0.261 | 0.4815 | 0.2 |
| 47 | 6.92 | 26.1 | 0.252 | 0.5101 | 0.2 |
| 48 | 7.09 | 26.0 | 0.211 | 0.4857 | 0.2 |
| 49 | 7.19 | 25.9 | 0.180 | 0.4640 | 0.1 |
| 50 | 7.29 | 25.9 | 0.234 | 0.4010 | 0.2 |
| 51 | 7.60 | 25.6 | 0.241 | 0.4997 | 0.2 |
| 52 | 7.92 | 25.4 | 0.212 | 0.4069 | 0.2 |
| 53 | 8.06 | 25.2 | 0.228 | 0.3405 | 0.3 |
| 54 | 8.16 | 25.2 | 0.208 | 0.3709 | 0.2 |
| 55 | 8.22 | 25.1 | 0.209 | 0.3768 | 0.2 |
| 56 | 8.33 | 25.0 | 0.182 | 0.3645 | 0.1 |
| 57 | 8.42 | 24.9 | 0.209 | 0.3186 | 0.2 |
| 58 | 8.52 | 24.8 | 0.231 | 0.3308 | 0.3 |
| 59 | 8.67 | 24.7 | 0.259 | 0.3967 | 0.3 |
| 60 | 8.82 | 24.6 | 0.189 | 0.3757 | 0.2 |
| 61 | 8.94 | 24.5 | 0.305 | 0.3953 | 0.4 |
| 62 | 9.10 | 24.3 | 0.103 | 0.4467 | 0.0 |
| 63 | 9.20 | 24.2 | 0.213 | 0.3984 | 0.2 |
| 64 | 9.29 | 24.1 | 0.186 | 0.3831 | 0.1 |
| 65 | 9.38 | 24.1 | 0.222 | 0.3997 | 0.2 |
| 66 | 9.52 | 23.9 | 0.285 | 0.4565 | 0.3 |
| 67 | 9.70 | 23.8 | 0.337 | 0.4869 | 0.4 |
| 68 | 9.92 | 23.6 | 0.208 | 0.5048 | 0.1 |
| 69 | 10.06 | 23.4 | 0.161 | 0.5435 | 0.1 |
| 70 | 10.27 | 23.2 | 0.107 | 0.3695 | 0.0 |
| 71 | 10.49 | 23.0 | 0.111 | 0.4294 | 0.0 |
| 72 | 10.60 | 22.9 | 0.176 | 0.5059 | 0.1 |
| 73 | 10.85 | 22.6 | 0.156 | 0.5388 | 0.1 |
| 74 | 11.00 | 22.5 | 0.219 | 0.6009 | 0.1 |
| 75 | 11.25 | 22.2 | 0.227 | 0.8003 | 0.1 |
| 76 | 11.36 | 22.1 | 0.302 | 0.7279 | 0.2 |
| 77 | 12.16 | 21.3 | 0.128 | 0.9641 | 0.0 |
| 78 | 13.87 | 19.5 | 0.111 | 0.4644 | 0.0 |
| 79 | 14.89 | 18.4 | 0.184 | 0.7737 | 0.1 |
| 80 | 15.16 | 18.1 | 0.323 | 0.5750 | 0.2 |
| 81 | 15.45 | 17.8 | 0.249 | 0.3985 | 0.2 |
| 82 | 15.81 | 17.4 | 0.364 | 0.5525 | 0.3 |
| 83 | 16.06 | 17.2 | 0.318 | 0.3784 | 0.4 |
| 84 | 16.88 | 16.3 | 0.546 | 0.7123 | 0.4 |
| 85 | 17.18 | 16.0 | 0.748 | 0.5642 | 1.0 |
| 86 | 17.72 | 15.4 | 0.498 | 0.3289 | 0.7 |
| 87 | 17.88 | 15.2 | 0.537 | 0.3168 | 0.8 |
| 88 | 18.15 | 15.0 | 0.637 | 0.3259 | 1.4 |
| 89 | 18.39 | 14.7 | 0.783 | 0.4065 | 1.5 |
| 90 | 18.69 | 14.4 | 0.622 | 0.4130 | 0.9 |
| 91 | 18.89 | 14.2 | 0.478 | 0.4629 | 0.5 |
| 92 | 19.11 | 14.0 | 0.677 | 0.4750 | 0.9 |
| 93 | 19.44 | 13.7 | 0.776 | 0.4564 | 1.4 |
| 94 | 19.78 | 13.3 | 0.715 | 0.3466 | 1.4 |
| 95 | 20.14 | 13.0 | 0.769 | 0.3383 | 1.6 |
| 96 | 20.40 | 12.7 | 0.439 | 0.3216 | 0.6 |
| 97 | 20.65 | 12.5 | 0.591 | 0.3629 | 1.0 |
| 98 | 20.91 | 12.3 | 0.454 | 0.6238 | 0.5 |
| 99 | 21.36 | 11.8 | 0.830 | 0.4877 | 1.2 |
| 100 | 21.95 | 11.3 | 0.369 | 0.8239 | 0.1 |
| 101 | 23.02 | 10.4 | 0.433 | 0.2895 | 0.4 |
| 102 | 23.76 | 9.8 | 0.728 | 0.1762 | 2.1 |

The heat capacity comes to 2.40 MJ/(m³ K), and the last column to 0.118 W/(m K). The mean mode moves at 0.38 km/s and has a width of 0.41 THz, against a mean spacing between branches of 23.96/102 = 0.23 THz. Weighted by the particle conductivity, the median speed is 1.03 km/s, the median lifetime 0.63 ps and the median mean free path 0.58 nm.

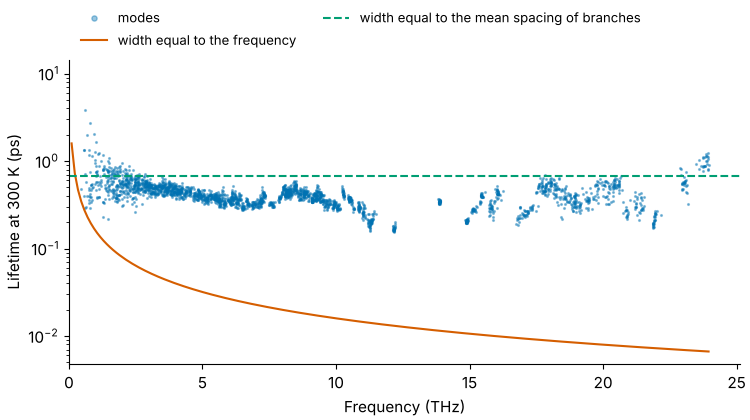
The lifetimes at 300 K of 2,500 modes of S33, picked at random from the mesh's distinct wave vectors. Modes below the dashed line overlap their neighbours, as do some above it where branches crowd. Below the solid line a mode would hardly oscillate, and none of those drawn lies there.

#### The conductivity

Conductivities are in W/(m K). x, y and z are the Cartesian axes in which the conventional cell's unit vectors are a = (0.999, −0.009, −0.031), b = (−0.245, 0.969, −0.008), c = (−0.057, −0.334, 0.941).

| T (K) | xx | yy | zz | yz | xz | xy | Mean as particles | Mean between branches | Mean in total | Width ÷ frequency, capped at 100%, mean by heat capacity |
| --- | --- | --- | --- | --- | --- | --- | --- | --- | --- | --- |
| 50 | 0.551 | 0.840 | 0.560 | 0.052 | 0.022 | −0.023 | 0.553 | 0.097 | 0.650 | 2.1% |
| 100 | 0.459 | 0.631 | 0.491 | 0.031 | 0.019 | −0.023 | 0.287 | 0.240 | 0.527 | 3.5% |
| 150 | 0.474 | 0.618 | 0.513 | 0.028 | 0.015 | −0.030 | 0.200 | 0.335 | 0.535 | 4.8% |
| 200 | 0.507 | 0.640 | 0.549 | 0.024 | 0.011 | −0.036 | 0.159 | 0.406 | 0.565 | 6.0% |
| 300 | 0.571 | 0.692 | 0.615 | 0.018 | 0.005 | −0.044 | 0.118 | 0.508 | 0.626 | 8.3% |
| 400 | 0.620 | 0.732 | 0.662 | 0.013 | 0.001 | −0.047 | 0.095 | 0.576 | 0.671 | 10.7% |
| 500 | 0.656 | 0.760 | 0.695 | 0.011 | −0.002 | −0.048 | 0.079 | 0.625 | 0.704 | 13.0% |
| 600 | 0.685 | 0.782 | 0.721 | 0.009 | −0.005 | −0.049 | 0.068 | 0.662 | 0.729 | 15.3% |
| 750 | 0.722 | 0.806 | 0.751 | 0.007 | −0.007 | −0.048 | 0.055 | 0.704 | 0.760 | 18.8% |
| 900 | 0.753 | 0.824 | 0.775 | 0.005 | −0.010 | −0.048 | 0.047 | 0.737 | 0.784 | 22.2% |

At 300 K the principal values are 0.556, 0.614 and 0.709, and the terms between branches give 81% of the mean. From 300 to 600 K the mean goes as T to the power 0.22, where particles with a classical heat capacity would give −1. The value at 50 K hangs on few modes, and is the least sure.

With the heat capacity C, the mean conductivity gives the diffusivity κ/C, which sets how fast a change of temperature spreads, and the effusivity √(κC), which sets how much heat a surface takes up.

| T (K) | κ (W/(m K)) | C (MJ/(m³ K)) | Diffusivity (mm²/s) | Effusivity (W √s/(m² K)) |
| --- | --- | --- | --- | --- |
| 100 | 0.527 | 1.24 | 0.425 | 810 |
| 300 | 0.626 | 2.40 | 0.261 | 1230 |
| 600 | 0.729 | 2.78 | 0.263 | 1420 |

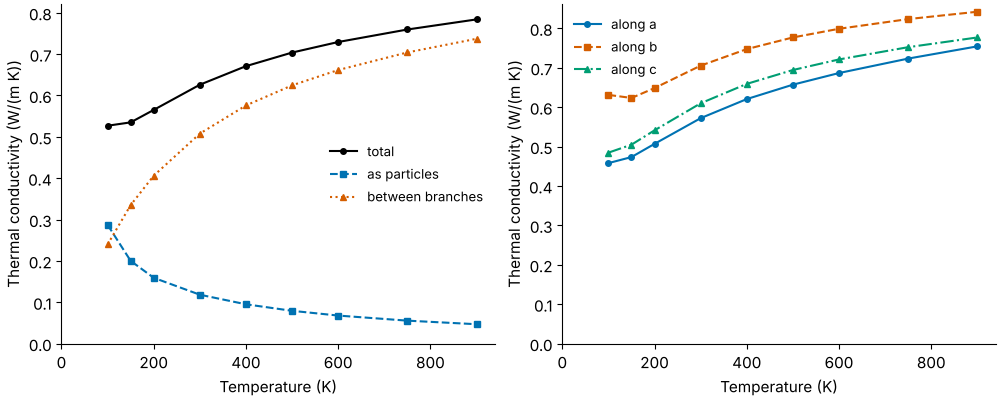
The lattice's thermal conductivity of S33, from the first run (on a mesh, with Lorentzian lines), as the mean over directions with its two parts (left), and in total along the conventional cell's axes (right).

#### Which phonons carry it

| Frequency (THz) | Particle conductivity at 300 K (mW/(m K)) |
| --- | --- |
| 0.00 to 1.20 | 48.3 |
| 1.20 to 2.40 | 20.8 |
| 2.40 to 3.59 | 11.9 |
| 3.59 to 4.79 | 7.2 |
| 4.79 to 5.99 | 3.6 |
| 5.99 to 7.19 | 1.9 |
| 7.19 to 8.38 | 1.4 |
| 8.38 to 9.58 | 2.1 |
| 9.58 to 10.78 | 0.7 |
| 10.78 to 11.98 | 0.4 |
| 11.98 to 13.17 | 0.0 |
| 13.17 to 14.37 | 0.0 |
| 14.37 to 15.57 | 0.5 |
| 15.57 to 16.77 | 0.7 |
| 16.77 to 17.96 | 3.1 |
| 17.96 to 19.16 | 4.8 |
| 19.16 to 20.36 | 4.9 |
| 20.36 to 21.56 | 2.9 |
| 21.56 to 22.75 | 0.3 |
| 22.75 to 23.95 | 2.5 |

| Mean free path up to (nm) | Share of the particle conductivity |
| --- | --- |
| 0.060 | 0.7% |
| 0.12 | 4.9% |
| 0.24 | 19.0% |
| 0.48 | 43.6% |
| 0.96 | 60.3% |
| 1.9 | 68.7% |
| 3.9 | 78.1% |
| 7.7 | 89.8% |

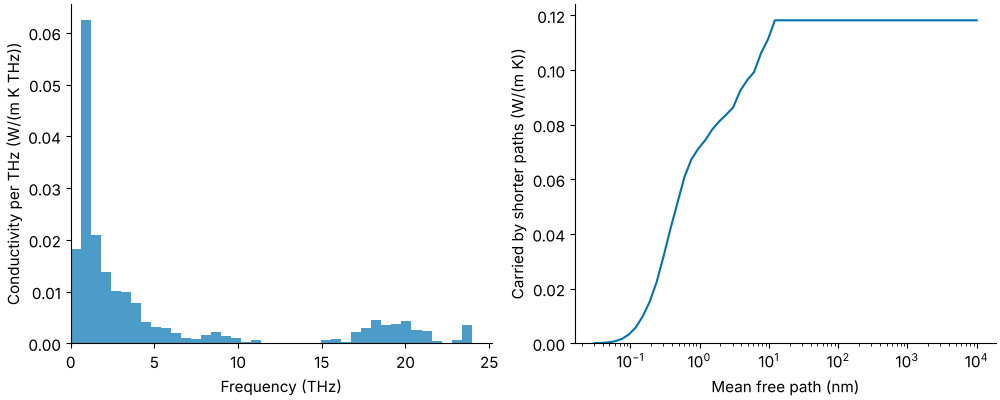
Which phonons of S33 carry the particle part of the conductivity at 300 K, by frequency (left) and accumulated over mean free path (right). Half of it comes from under 1.7 THz, and half from paths shorter than 0.58 nm.

Walls a distance L apart add a rate of about v/L to each mode. This is the mean conductivity with them, taking the terms between branches as unchanged, beside that of an isotopically pure crystal.

| T (K) | Large crystal | L = 10 nm | L = 30 nm | L = 100 nm | L = 1,000 nm | No isotopes |
| --- | --- | --- | --- | --- | --- | --- |
| 100 | 0.527 | 0.427 | 0.472 | 0.504 | 0.524 | 0.527 |
| 300 | 0.626 | 0.609 | 0.619 | 0.624 | 0.626 | 0.626 |
| 600 | 0.729 | 0.724 | 0.727 | 0.729 | 0.729 | 0.729 |

#### Convergence

At 300 K, as means over directions in W/(m K):

| Run | Wave vectors | Range of the constants (Å) | As particles | Between branches | Total |
| --- | --- | --- | --- | --- | --- |
| Main | 160 | 5.18 | 0.118 | 0.508 | 0.626 |
| Coarser mesh | 60 | 5.18 | 0.101 | 0.508 | 0.609 |
| Coarser mesh and shorter range | 60 | 4.25 | 0.108 | 0.502 | 0.610 |

The runs' differences give an error bar on the mean at 300 K. Where the finer mesh gives more, what a mesh misses is taken to go as its spacing.

| Source | Arithmetic | Change (W/(m K)) |
| --- | --- | --- |
| Mesh, carried on to an endless one | (0.626 − 0.609)/(∛(160/60) − 1) | 0.044 |
| Range of the constants | 0.610 − 0.609 | 0.001 |

The root of the sum of their squares is 0.044 W/(m K).

A finite mesh misses the longest sound waves, and relaxation times treat collisions that keep the crystal momentum as if they resisted the flow. Both tend to make the value too low, and leaving out four-phonon scattering and defects makes it too high.

### The polymorph's values

At 300 K the mean is 0.63 ± 0.04 W/(m K). That bar is the mean's alone, and covers the mesh and the range of the third-order constants, but those constants weren't tested against DFT for S33. It doesn't cover the harmonic supercell's size, four-phonon scattering, the shift of frequencies with temperature or defects, which may matter more.

At 300 K S33 conducts 0.572, 0.705 and 0.610 W/(m K) along its conventional axes a, b and c. Half of its particle part comes from mean free paths under 0.58 nm, and grains of 30 nm would bring the mean down to 0.619 W/(m K).

In S33 the modes' widths at 300 K average 8% of their frequencies, counting none as over 100%, and modes wider than their frequency hold 0.1% of the heat capacity. The theory takes the widths to be small, so the value is far rougher than its bar. For these phonons DFT's structure of S33 was relaxed afresh in the learned potential, which changed it by 4.2% in volume and up to 0.83 Å in an atom's place. The phonons are those of the result, which can differ from the search's structure too. The potential has no spins, so magnetic order, its heat capacity and its coupling to the lattice are left out. In S33 52% of the rms force at 600 K isn't harmonic, so its values at that temperature and above are rough. For F in S33 43% of the rms force isn't harmonic at 300 K, so that element's motion is rough from there. No separate long-range electric term is added to the phonons, so the splitting of longitudinal from transverse optical modes is missing at Γ and rough near it. The values are for a perfect crystal, and assume that the phase survives at each temperature.

Relaxed in the learned potential, S33 has the same structure as S42 and S4, with no atom over 0.01 Å from its counterpart. So these values are that one structure's, and can't tell those polymorphs apart.

The terms between branches here have Lorentzian lines, which overstate the pairs of modes that lie far apart in frequency. A rough test took the modes as damped oscillators instead, with 16 wave vectors, a small supercell and the widths found before. At 300 K it lowers the mean conductivity of S33 by 11%, or 12% in the worst direction. So the values with Lorentzians are probably too high by about that much, which their bars don't cover.

## Inelastic neutron scattering of polymorph S33

The phonons here are calculated in the learned interatomic potential that was used for the structure search.

A neutron that creates a phonon loses that phonon's energy, so the scattering at each momentum transfer Q maps the spectrum. For one mode of angular frequency ω and eigenvector e, the strength is |Σ b·exp(−Q·U·Q/2)·(Q·e)/√m|²·(n + 1)·ħ/(2ω). Σ runs over the primitive cell's N atoms, b is the natural element's coherent scattering length in pymatgen's table, U the atom's mean square displacement, m its mass and n the mode's occupation. The dynamical matrix is taken at Q with the atoms' positions in its phases, so e already holds the phase factor through which the atoms interfere. S(Q, E) is the sum of the strengths in an energy bin, averaged over the directions of Q, and divided by N and by the bin's width. Modes under 0.1 THz are left out.

### Polymorph S33

The phonons are the learned potential's, from a supercell of 2720 atoms. In each of 40 shells of Q, 0.25 1/Å thick, 100 vectors were drawn at random. The table gives S(Q, E) in thousandths of fm² per meV and atom, averaged over ranges of Q in 1/Å. Empty rows are skipped. Below the optical modes the scattering comes from few of the vectors, and is the least sure. Warming fills the low modes, but its thermal factor also weakens every one-phonon line, so the warm spectrum can lie under the cold one at high energies.

| Energy (meV) | 20 K, Q 0 to 2 | 20 K, Q 2 to 4 | 20 K, Q 4 to 6 | 20 K, Q 6 to 8 | 20 K, Q 8 to 10 | 300 K, Q 2 to 10 |
| --- | --- | --- | --- | --- | --- | --- |
| 0.0 to 2.6 | 0.4 | 12.7 | 32.0 | 61.8 | 73.8 | 153.2 |
| 2.6 to 5.2 | 2.0 | 64.0 | 147.6 | 213.8 | 318.1 | 407.1 |
| 5.2 to 7.7 | 2.7 | 71.3 | 157.9 | 272.8 | 366.0 | 327.8 |
| 7.7 to 10.3 | 2.6 | 59.9 | 141.6 | 223.3 | 305.5 | 215.6 |
| 10.3 to 12.9 | 2.2 | 40.0 | 94.6 | 151.1 | 214.0 | 127.5 |
| 12.9 to 15.5 | 2.3 | 33.9 | 83.4 | 136.8 | 188.9 | 98.9 |
| 15.5 to 18.0 | 2.5 | 30.7 | 73.6 | 120.4 | 169.0 | 78.5 |
| 18.0 to 20.6 | 2.2 | 24.3 | 58.2 | 101.2 | 137.5 | 56.4 |
| 20.6 to 23.2 | 1.8 | 20.1 | 47.9 | 82.7 | 110.4 | 42.3 |
| 23.2 to 25.8 | 2.2 | 20.4 | 49.1 | 86.3 | 114.8 | 41.1 |
| 25.8 to 28.3 | 2.1 | 15.6 | 37.2 | 64.0 | 88.1 | 28.9 |
| 28.3 to 30.9 | 2.6 | 13.4 | 34.3 | 56.5 | 81.1 | 24.1 |
| 30.9 to 33.5 | 1.7 | 8.4 | 21.9 | 36.5 | 51.4 | 14.9 |
| 33.5 to 36.1 | 4.3 | 16.0 | 42.4 | 72.6 | 100.2 | 27.8 |
| 36.1 to 38.6 | 3.9 | 13.1 | 34.6 | 62.0 | 86.4 | 23.0 |
| 38.6 to 41.2 | 2.4 | 8.1 | 22.4 | 39.3 | 54.4 | 14.8 |
| 41.2 to 43.8 | 2.2 | 7.3 | 20.2 | 36.6 | 48.1 | 11.2 |
| 43.8 to 46.4 | 1.1 | 5.2 | 13.0 | 24.5 | 35.4 | 9.8 |
| 46.4 to 49.0 | 0.7 | 3.2 | 7.8 | 14.1 | 21.2 | 5.7 |
| 49.0 to 51.5 | 0.3 | 1.7 | 4.7 | 8.6 | 12.4 | 3.7 |
| 56.7 to 59.3 | 0.2 | 1.9 | 4.9 | 8.2 | 12.8 | 3.6 |
| 59.3 to 61.8 | 0.2 | 1.8 | 4.6 | 7.4 | 11.7 | 3.2 |
| 61.8 to 64.4 | 0.3 | 3.9 | 9.4 | 15.8 | 22.9 | 6.1 |
| 64.4 to 67.0 | 0.3 | 3.0 | 7.6 | 13.8 | 19.5 | 5.5 |
| 67.0 to 69.6 | 0.1 | 0.5 | 1.5 | 2.7 | 3.6 | 1.0 |
| 69.6 to 72.1 | 0.3 | 2.0 | 4.9 | 8.4 | 12.2 | 3.3 |
| 72.1 to 74.7 | 0.3 | 2.7 | 6.5 | 10.7 | 15.8 | 4.3 |
| 74.7 to 77.3 | 0.3 | 2.6 | 6.6 | 11.0 | 15.0 | 4.3 |
| 77.3 to 79.9 | 0.4 | 2.8 | 6.7 | 12.7 | 17.5 | 4.7 |
| 79.9 to 82.4 | 0.5 | 1.9 | 5.2 | 9.5 | 13.4 | 3.5 |
| 82.4 to 85.0 | 0.7 | 2.4 | 6.1 | 11.5 | 16.8 | 4.2 |
| 85.0 to 87.6 | 0.6 | 2.0 | 5.5 | 9.9 | 14.0 | 3.4 |
| 87.6 to 90.2 | 0.2 | 0.8 | 2.0 | 3.5 | 5.2 | 1.3 |
| 90.2 to 92.8 | 0.2 | 0.8 | 2.3 | 4.1 | 6.0 | 1.4 |
| 92.8 to 95.3 | 0.1 | 0.5 | 1.4 | 2.4 | 3.2 | 0.6 |
| 95.3 to 97.9 | 0.1 | 0.4 | 1.1 | 2.0 | 2.4 | 0.5 |
| 97.9 to 100.5 | 0.1 | 0.5 | 1.3 | 2.2 | 3.1 | 0.7 |

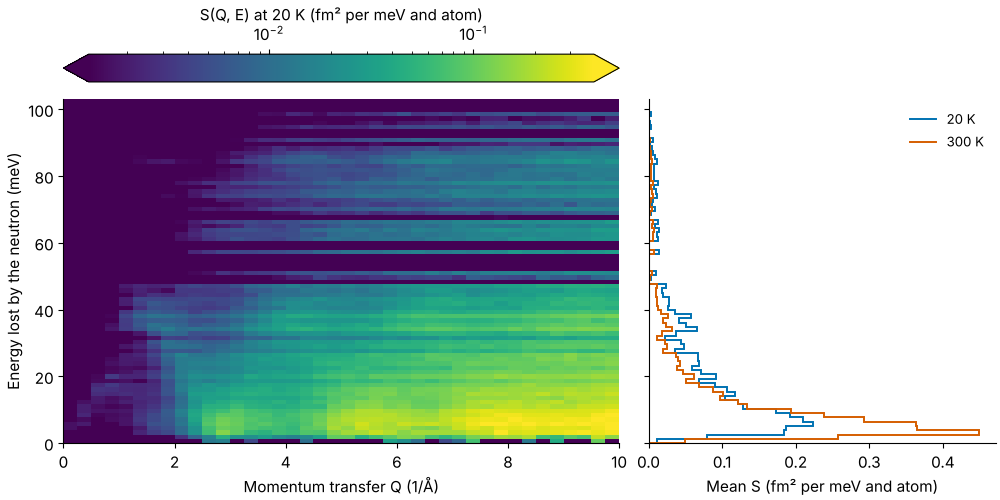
The coherent one-phonon scattering by a powder of S33 at 20 K (left, on a logarithmic scale), and its mean over Q from 2 to 10 1/Å at two temperatures (right). The speckle comes from sampling 100 vectors in each shell of Q.

These are the peaks of the mean spectrum at 20 K. A peak is a bin, 1.29 meV wide, that stands over three combined standard errors above the dip between it and any higher one. The search starts after the first bin that lies wholly above 0.1 THz, and at most the ten highest are listed.

| Energy (meV) | THz | S (fm² per meV and atom) | Standard error of S over ten batches of directions |
| --- | --- | --- | --- |
| 5.8 | 1.40 | 0.2241 | ±0.0031 |
| 14.8 | 3.58 | 0.1171 | ±0.0016 |
| 20.0 | 4.83 | 0.0918 | ±0.0007 |
| 23.8 | 5.76 | 0.0683 | ±0.0014 |
| 29.0 | 7.01 | 0.0486 | ±0.0007 |
| 34.1 | 8.25 | 0.0652 | ±0.0006 |
| 38.0 | 9.19 | 0.0572 | ±0.0006 |
| 41.9 | 10.12 | 0.0284 | ±0.0005 |
| 47.0 | 11.37 | 0.0231 | ±0.0004 |
| 63.8 | 15.42 | 0.0141 | ±0.0004 |

### Limits

As a test, six supercells were drawn from the harmonic phonons' own distribution of displacements, with zero-point motion. This is the rms force that the harmonic constants miss in them, as a share of the whole, at the first of 100, 300 and 600 K where it passes 40%. The test's supercell is smaller than the phonons', and has harmonic constants of its own. A large share need not shift an element's mean frequency much.

| T (K) | All atoms of S33 | F | V | Sr |
| --- | --- | --- | --- | --- |
| 300 | 39% | 43% | 32% | 41% |
| 600 | 52% | 57% | 42% | 53% |

The bars cover the sampling alone. Incoherent scattering, absorption, scattering by several phonons and the modes' widths are left out, as is which Q and E an instrument can reach. For these phonons DFT's structure of S33 was relaxed afresh in the learned potential, which changed it by 4.2% in volume and up to 0.83 Å in an atom's place. The phonons are those of the result, which can differ from the search's structure too. In S33 52% of the rms force at 600 K isn't harmonic, so its values at that temperature and above are rough. For F in S33 43% of the rms force isn't harmonic at 300 K, so that element's motion is rough from there. No separate long-range electric term is added to the phonons, so the splitting of longitudinal from transverse optical modes is missing at Γ and rough near it. The potential has no spins, and magnetic scattering is left out.

Relaxed in the learned potential, S33 has the same structure as S42 and S4, with no atom over 0.01 Å from its counterpart. So these values are that one structure's, and can't tell those polymorphs apart.

## Powder patterns and thermal motion of polymorph S33

DFT here is VASP in r²SCAN+rVV10.

The phonons here are calculated in the learned interatomic potential that was used for the structure search.

A powder pattern is how a laboratory would recognise the phase. The lines' places follow from the cell by Bragg's law, λ = 2d sin θ, and their strengths from the structure factor F = Σ f·exp(−2π² g·U·g)·exp(2πi g·r), summed over the atoms. Here g is the reciprocal vector of length 1/d, r an atom's place, U its tensor of mean square displacements, and f its scattering strength. For X-rays f starts at the atomic number and falls with sin θ/λ, and for neutrons it's a fixed length, which doesn't grow with the atomic number. Both come from standard tables for neutral, natural atoms. The wavelength is set to λ = 1.5406 Å (copper Kα₁) throughout.

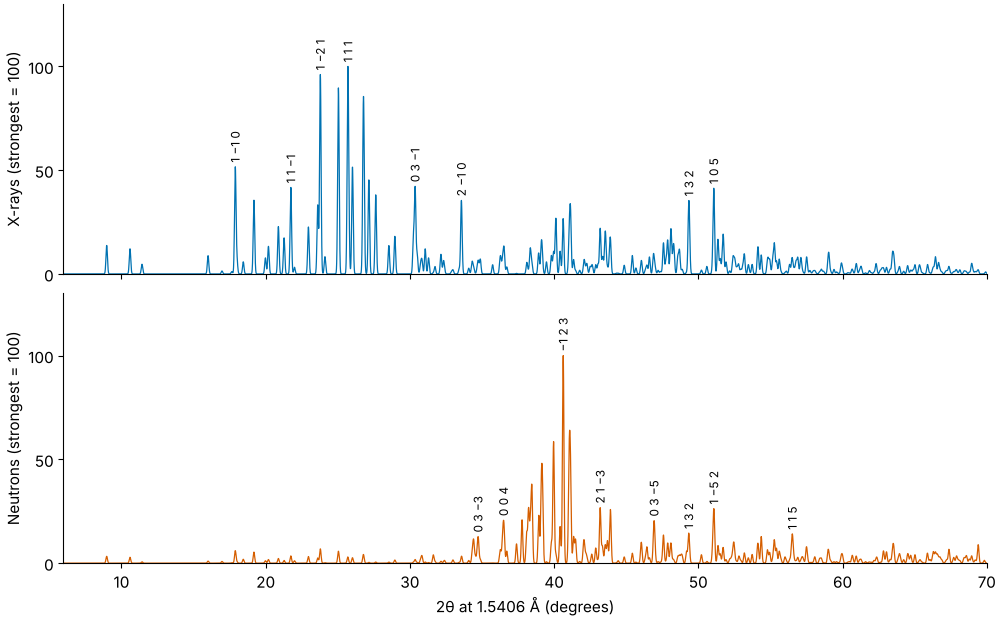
The calculated powder pattern of S33, for X-rays (top) and neutrons (bottom). Lines are given a full width of 0.12°, and some strong peaks are labelled, in the conventional cell of S33, by the reflection that adds the most at their top.

### Polymorph S33

DFT's static cell, in P1, has a = 5.353, b = 8.939 and c = 10.427 Å, with α = 108.9°, β = 91.6° and γ = 102.5°. The thermal strain comes from the learned potential's phonons in twelve strained cells. To first order it is the elastic compliance times Σ E·γ/V, where E is a mode's energy with its zero-point part, γ its Grüneisen tensor and V the volume. At 300 K that gives 0.10%, 0.98% and −0.03% along a, b and c. The cell then has a = 5.359, b = 9.027 and c = 10.424 Å, with α = 108.4°, β = 91.4° and γ = 101.8°, which is 1.7% larger in volume. The fractional coordinates are left as DFT's.

#### Thermal motion

An atom of mass m has U = Σ E·e·e*/(m·ω²), averaged over the mesh's wave vectors and summed over the branches, where E is a mode's energy with its zero-point part and e the atom's part of its eigenvector. These come from the learned potential's harmonic phonons, on a mesh of 10×8×6. A finite mesh misses a little of the longest waves' motion. At 300 K the distinct sites have the following, in Å², with B = 8π²U for the mean.

| Element and Wyckoff letter | x | y | z | Least U | Middle | Greatest | Mean U | B |
| --- | --- | --- | --- | --- | --- | --- | --- | --- |
| F a | 0.6667 | 0.4036 | 0.9014 | 0.0146 | 0.0421 | 0.0914 | 0.0494 | 3.90 |
| F a | 0.4133 | 0.6949 | 0.6241 | 0.0098 | 0.0309 | 0.0416 | 0.0274 | 2.17 |
| F a | 0.9921 | 0.6725 | 0.1762 | 0.0142 | 0.0295 | 0.0411 | 0.0283 | 2.23 |
| F a | 0.9615 | 0.9831 | 0.3259 | 0.0126 | 0.0225 | 0.0374 | 0.0242 | 1.91 |
| F a | 0.0982 | 0.9183 | 0.7447 | 0.0128 | 0.0241 | 0.0365 | 0.0245 | 1.93 |
| F a | 0.1343 | 0.2312 | 0.8675 | 0.0112 | 0.0277 | 0.0279 | 0.0222 | 1.76 |
| F a | 0.6072 | 0.4043 | 0.1733 | 0.0110 | 0.0245 | 0.0327 | 0.0227 | 1.79 |
| F a | 0.7454 | 0.9198 | 0.5509 | 0.0109 | 0.0230 | 0.0420 | 0.0253 | 2.00 |
| F a | 0.4351 | 0.1121 | 0.0086 | 0.0114 | 0.0285 | 0.0346 | 0.0248 | 1.96 |
| F a | 0.7562 | 0.2670 | 0.3528 | 0.0108 | 0.0255 | 0.0468 | 0.0277 | 2.19 |
| F a | 0.2673 | 0.8271 | 0.4512 | 0.0160 | 0.0364 | 0.0482 | 0.0335 | 2.65 |
| F a | 0.7631 | 0.6817 | 0.8225 | 0.0124 | 0.0242 | 0.0344 | 0.0237 | 1.87 |
| F a | 0.5692 | 0.7367 | 0.2803 | 0.0104 | 0.0165 | 0.0299 | 0.0190 | 1.50 |
| F a | 0.6135 | 0.9773 | 0.1530 | 0.0103 | 0.0360 | 0.0484 | 0.0316 | 2.49 |
| F a | 0.8220 | 0.2439 | 0.6764 | 0.0114 | 0.0218 | 0.0859 | 0.0397 | 3.13 |
| F a | 0.3112 | 0.1858 | 0.2549 | 0.0122 | 0.0236 | 0.0384 | 0.0247 | 1.95 |
| F a | 0.1161 | 0.5490 | 0.8821 | 0.0102 | 0.0219 | 0.0420 | 0.0247 | 1.95 |
| F a | 0.2608 | 0.5167 | 0.3619 | 0.0113 | 0.0175 | 0.0406 | 0.0231 | 1.83 |
| F a | 0.5695 | 0.6892 | 0.0408 | 0.0114 | 0.0182 | 0.0279 | 0.0192 | 1.51 |
| F a | 0.9222 | 0.2274 | 0.1096 | 0.0123 | 0.0228 | 0.0525 | 0.0292 | 2.31 |
| F a | 0.4792 | 0.4137 | 0.6679 | 0.0104 | 0.0231 | 0.0469 | 0.0268 | 2.12 |
| F a | 0.1893 | 0.1146 | 0.6045 | 0.0135 | 0.0229 | 0.0540 | 0.0301 | 2.38 |
| F a | 0.0331 | 0.8807 | 0.0578 | 0.0126 | 0.0244 | 0.0622 | 0.0331 | 2.61 |
| F a | 0.7440 | 0.6177 | 0.4484 | 0.0150 | 0.0325 | 0.0544 | 0.0340 | 2.68 |
| F a | 0.9704 | 0.5025 | 0.6349 | 0.0144 | 0.0241 | 0.0363 | 0.0249 | 1.97 |
| F a | 0.6831 | 0.0234 | 0.7992 | 0.0149 | 0.0228 | 0.0403 | 0.0260 | 2.06 |
| V a | 0.7883 | 0.4721 | 0.7704 | 0.0100 | 0.0118 | 0.0162 | 0.0127 | 1.00 |
| V a | 0.9575 | 0.0729 | 0.7153 | 0.0096 | 0.0109 | 0.0161 | 0.0122 | 0.96 |
| V a | 0.8227 | 0.8260 | 0.1760 | 0.0102 | 0.0116 | 0.0159 | 0.0125 | 0.99 |
| V a | 0.6105 | 0.2016 | 0.1757 | 0.0091 | 0.0110 | 0.0141 | 0.0114 | 0.90 |
| V a | 0.4936 | 0.7170 | 0.4611 | 0.0084 | 0.0101 | 0.0179 | 0.0121 | 0.96 |
| Sr a | 0.3657 | 0.8144 | 0.8708 | 0.0105 | 0.0147 | 0.0218 | 0.0157 | 1.24 |
| Sr a | 0.1653 | 0.3021 | 0.4729 | 0.0102 | 0.0146 | 0.0234 | 0.0160 | 1.27 |
| Sr a | 0.2284 | 0.4622 | 0.0840 | 0.0113 | 0.0121 | 0.0189 | 0.0141 | 1.11 |

| T (K) | Mean U of F | Mean U of V | Mean U of Sr |
| --- | --- | --- | --- |
| 0 | 0.0052 | 0.0018 | 0.0021 |
| 100 | 0.0107 | 0.0046 | 0.0055 |
| 200 | 0.0190 | 0.0083 | 0.0103 |
| 300 | 0.0277 | 0.0122 | 0.0153 |
| 400 | 0.0365 | 0.0161 | 0.0203 |
| 600 | 0.0544 | 0.0240 | 0.0303 |
| 900 | 0.0813 | 0.0359 | 0.0454 |

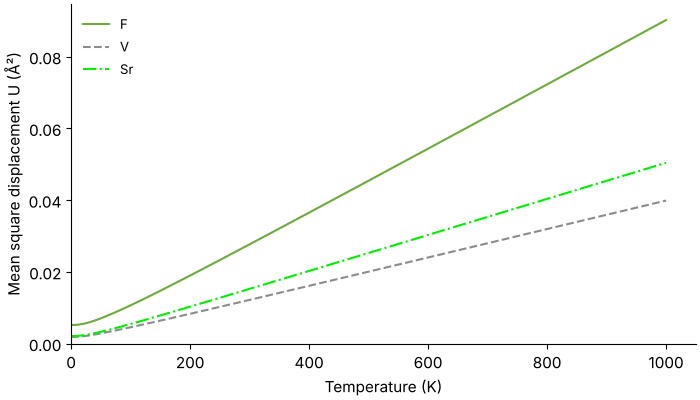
The harmonic mean square displacement along one direction in S33, averaged over directions and over each element's atoms. What remains at 0 K is zero-point motion.

#### The strongest X-ray line, worked through

For 1 1 −2, d = 3.5531 Å, so 2θ = 25.04° and sin θ/λ = 0.1407 per Å. Each element's sum is over its atoms in the calculated cell of 34, and holds their phases and thermal factors.

| Element | f (electrons) | Sum, real part | Imaginary part |
| --- | --- | --- | --- |
| F | 7.71 | 0.121 | 0.867 |
| V | 18.98 | −2.446 | 0.598 |
| Sr | 32.56 | −2.830 | 0.097 |

Adding f times each sum gives |F| = 139.3 electrons. The line's strength is |F|² times the number of equivalent reflections, 2, times the Lorentz and polarisation factor (1 + cos²2θ)/(sin²θ·cos θ) = 39.7. Neutrons have the same form without the factor 1 + cos²2θ.

#### Lines

From 2θ = 3.1° to 70°, 321 distinct reflections reach 1% of the strongest for X-rays or for neutrons. These are the 150 strongest. Reflections that overlap are listed apart.

| h k l | d (Å) | 2θ (°) | Equivalents | X-ray F (electrons) | X-ray strength (strongest = 100) | Neutron F (fm) | Neutron strength (strongest = 100) |
| --- | --- | --- | --- | --- | --- | --- | --- |
| 0 0 1 | 9.8447 | 8.98 | 2 | 19.1 | 15.3 | 5.2 | 3.5 |
| 0 1 0 | 8.3459 | 10.59 | 2 | 21.2 | 13.5 | 5.7 | 3.0 |
| 0 1 −1 | 7.7402 | 11.42 | 2 | 14.2 | 5.2 | 2.9 | 0.7 |
| 0 1 1 | 5.5336 | 16.00 | 2 | 27.4 | 9.8 | 5.1 | 1.1 |
| 1 −1 0 | 4.9538 | 17.89 | 2 | 74.2 | 57.1 | 14.0 | 6.4 |
| 0 0 2 | 4.9223 | 18.01 | 2 | 26.6 | 7.2 | 4.4 | 0.6 |
| 1 0 −1 | 4.8064 | 18.44 | 2 | 25.9 | 6.5 | 8.0 | 2.0 |
| 1 −1 1 | 4.6225 | 19.19 | 2 | 66.4 | 39.6 | 14.1 | 5.7 |
| 1 0 1 | 4.4402 | 19.98 | 2 | 32.3 | 8.6 | 6.9 | 1.2 |
| 0 2 −1 | 4.3947 | 20.19 | 2 | 42.8 | 14.8 | 8.5 | 1.9 |
| −1 1 1 | 4.2511 | 20.88 | 2 | 58.1 | 25.5 | 10.0 | 2.4 |
| 0 2 0 | 4.1730 | 21.27 | 2 | 51.7 | 19.4 | 7.7 | 1.4 |
| 1 1 −1 | 4.0840 | 21.74 | 2 | 81.9 | 46.5 | 12.9 | 3.7 |
| 0 2 −2 | 3.8701 | 22.96 | 2 | 63.9 | 25.2 | 13.0 | 3.4 |
| 1 0 −2 | 3.7655 | 23.61 | 2 | 79.5 | 36.9 | 11.8 | 2.6 |
| 1 −2 1 | 3.7374 | 23.79 | 2 | 114.8 | 75.6 | 16.6 | 5.1 |
| 0 1 2 | 3.7373 | 23.79 | 2 | 74.1 | 31.5 | 10.8 | 2.2 |
| 1 −1 2 | 3.6889 | 24.11 | 2 | 34.5 | 6.7 | 3.3 | 0.2 |
| 1 1 −2 | 3.5531 | 25.04 | 2 | 139.3 | 100.0 | 19.0 | 6.1 |
| 0 1 −3 | 3.4654 | 25.69 | 2 | 69.6 | 23.6 | 9.3 | 1.4 |
| 1 1 1 | 3.4637 | 25.70 | 2 | 124.4 | 75.6 | 10.6 | 1.8 |
| 0 2 1 | 3.4563 | 25.76 | 2 | 69.2 | 23.2 | 1.0 | 0.0 |
| 1 0 2 | 3.4221 | 26.02 | 2 | 109.9 | 57.4 | 13.3 | 2.8 |
| 1 −2 2 | 3.3278 | 26.77 | 2 | 119.3 | 63.7 | 15.5 | 3.6 |
| −1 1 2 | 3.3231 | 26.81 | 2 | 92.6 | 38.3 | 8.6 | 1.1 |
| 0 0 3 | 3.2816 | 27.15 | 2 | 107.9 | 50.6 | 5.5 | 0.4 |
| −1 2 1 | 3.2259 | 27.63 | 2 | 100.7 | 42.5 | 6.3 | 0.6 |
| 0 2 −3 | 3.1252 | 28.54 | 2 | 62.4 | 15.2 | 6.4 | 0.5 |
| 1 2 −1 | 3.0811 | 28.96 | 2 | 73.0 | 20.2 | 11.1 | 1.6 |
| 1 2 0 | 2.9527 | 30.24 | 2 | 74.5 | 19.2 | 6.5 | 0.5 |
| 0 3 −1 | 2.9415 | 30.36 | 2 | 115.2 | 45.4 | 12.5 | 1.8 |
| 1 2 −2 | 2.9284 | 30.50 | 2 | 56.3 | 10.7 | 5.8 | 0.4 |
| 1 0 −3 | 2.9062 | 30.74 | 2 | 39.5 | 5.2 | 12.2 | 1.7 |
| 1 1 −3 | 2.8976 | 30.83 | 2 | 46.3 | 7.1 | 17.7 | 3.6 |
| 1 −1 3 | 2.8770 | 31.06 | 2 | 64.3 | 13.5 | 7.4 | 0.6 |
| 0 3 −2 | 2.8562 | 31.29 | 2 | 51.9 | 8.7 | 5.3 | 0.3 |
| 0 3 0 | 2.7820 | 32.15 | 2 | 58.4 | 10.3 | 9.5 | 0.9 |
| 0 2 2 | 2.7668 | 32.33 | 2 | 46.7 | 6.5 | 5.7 | 0.3 |
| 2 −1 0 | 2.6677 | 33.57 | 2 | 111.0 | 34.0 | 11.0 | 1.2 |
| 1 0 3 | 2.6660 | 33.59 | 2 | 46.6 | 6.0 | 15.9 | 2.5 |
| 2 0 0 | 2.6105 | 34.32 | 2 | 42.5 | 4.7 | 24.0 | 5.4 |
| 0 1 −4 | 2.6037 | 34.42 | 2 | 34.0 | 3.0 | 34.5 | 11.1 |
| 2 0 −1 | 2.5852 | 34.67 | 2 | 34.5 | 3.1 | 24.4 | 5.5 |
| 0 3 −3 | 2.5801 | 34.74 | 2 | 24.6 | 1.5 | 34.3 | 10.8 |
| −2 1 1 | 2.5702 | 34.88 | 2 | 55.5 | 7.8 | 14.3 | 1.8 |
| 0 2 −4 | 2.5106 | 35.74 | 2 | 45.4 | 5.0 | 3.2 | 0.1 |
| 0 3 1 | 2.4733 | 36.29 | 2 | 54.2 | 6.8 | 21.9 | 4.0 |
| 2 0 1 | 2.4656 | 36.41 | 2 | 46.2 | 4.9 | 29.3 | 7.2 |
| 0 0 4 | 2.4612 | 36.48 | 2 | 42.4 | 4.1 | 35.4 | 10.5 |
| −1 3 1 | 2.4576 | 36.53 | 2 | 70.4 | 11.3 | 38.4 | 12.3 |
| 1 −3 3 | 2.4457 | 36.72 | 2 | 40.9 | 3.8 | 27.3 | 6.2 |
| 2 0 −2 | 2.4032 | 37.39 | 2 | 11.8 | 0.3 | 35.2 | 9.9 |
| 2 1 −1 | 2.3797 | 37.77 | 2 | 3.2 | 0.0 | 53.2 | 22.3 |
| 1 3 −1 | 2.3608 | 38.09 | 2 | 21.4 | 1.0 | 36.8 | 10.5 |
| 1 1 −4 | 2.3595 | 38.11 | 2 | 50.3 | 5.3 | 25.4 | 5.0 |
| 2 −1 2 | 2.3525 | 38.23 | 2 | 25.8 | 1.4 | 59.3 | 27.0 |
| 2 1 0 | 2.3460 | 38.34 | 2 | 56.9 | 6.7 | 19.6 | 2.9 |
| −2 2 1 | 2.3450 | 38.35 | 2 | 58.0 | 6.9 | 46.7 | 16.6 |
| 1 3 −2 | 2.3394 | 38.45 | 2 | 38.5 | 3.0 | 56.2 | 24.0 |
| −2 1 2 | 2.3383 | 38.47 | 2 | 35.8 | 2.6 | 43.5 | 14.4 |
| 2 −2 2 | 2.3112 | 38.94 | 2 | 60.9 | 7.4 | 55.7 | 23.1 |
| 1 −1 4 | 2.3016 | 39.11 | 2 | 80.0 | 12.6 | 65.4 | 31.6 |
| 1 1 3 | 2.2984 | 39.16 | 2 | 62.2 | 7.6 | 41.9 | 12.9 |
| 1 −2 4 | 2.2965 | 39.20 | 2 | 33.6 | 2.2 | 59.5 | 26.0 |
| 2 1 −2 | 2.2814 | 39.47 | 2 | 58.0 | 6.5 | 9.9 | 0.7 |
| 1 2 2 | 2.2626 | 39.81 | 2 | 72.0 | 9.8 | 37.8 | 10.2 |
| 1 3 0 | 2.2543 | 39.96 | 2 | 79.1 | 11.8 | 93.7 | 62.3 |
| 0 2 3 | 2.2463 | 40.11 | 2 | 109.3 | 22.3 | 22.7 | 3.6 |
| 0 3 −4 | 2.2445 | 40.14 | 2 | 69.0 | 8.9 | 13.8 | 1.3 |
| 1 2 −4 | 2.2302 | 40.41 | 2 | 81.7 | 12.2 | 52.0 | 18.8 |
| 2 0 2 | 2.2201 | 40.60 | 2 | 58.5 | 6.2 | 33.2 | 7.6 |
| −1 2 3 | 2.2187 | 40.63 | 2 | 115.5 | 24.2 | 120.5 | 100.0 |
| 1 3 −3 | 2.1998 | 40.99 | 2 | 29.3 | 1.5 | 32.2 | 7.0 |
| 0 4 −2 | 2.1973 | 41.04 | 2 | 89.6 | 14.2 | 71.8 | 34.9 |
| 2 1 1 | 2.1957 | 41.08 | 2 | 58.1 | 6.0 | 50.9 | 17.5 |
| 2 −3 1 | 2.1927 | 41.13 | 2 | 115.7 | 23.6 | 71.2 | 34.1 |
| 0 4 −1 | 2.1922 | 41.14 | 2 | 61.0 | 6.6 | 28.9 | 5.6 |
| 1 −4 2 | 2.1819 | 41.35 | 2 | 66.6 | 7.7 | 44.7 | 13.4 |
| 0 1 4 | 2.1751 | 41.48 | 2 | 32.9 | 1.9 | 42.5 | 12.0 |
| −1 3 2 | 2.1479 | 42.03 | 2 | 23.7 | 0.9 | 29.7 | 5.7 |
| 2 0 −3 | 2.1452 | 42.09 | 2 | 63.9 | 6.8 | 34.8 | 7.8 |
| 1 −3 4 | 2.1360 | 42.28 | 2 | 54.2 | 4.9 | 18.7 | 2.2 |
| 1 −4 0 | 2.1072 | 42.88 | 2 | 55.6 | 5.0 | 35.2 | 7.8 |
| 0 4 −3 | 2.0999 | 43.04 | 2 | 57.1 | 5.2 | 16.3 | 1.7 |
| 2 1 −3 | 2.0929 | 43.19 | 2 | 124.3 | 24.4 | 67.7 | 28.3 |
| 0 4 0 | 2.0865 | 43.33 | 2 | 53.2 | 4.4 | 33.8 | 7.0 |
| 2 −2 3 | 2.0840 | 43.39 | 2 | 63.2 | 6.2 | 20.5 | 2.6 |
| 2 −1 3 | 2.0774 | 43.53 | 2 | 103.7 | 16.7 | 34.7 | 7.3 |
| 2 2 −1 | 2.0749 | 43.58 | 2 | 75.3 | 8.8 | 21.9 | 2.9 |
| 1 −4 3 | 2.0698 | 43.70 | 2 | 45.8 | 3.2 | 43.0 | 11.2 |
| 0 2 −5 | 2.0604 | 43.91 | 2 | 99.2 | 15.0 | 65.2 | 25.6 |
| 1 3 −4 | 1.9952 | 45.42 | 2 | 83.8 | 9.9 | 30.0 | 5.1 |
| 2 −3 3 | 1.9706 | 46.02 | 2 | 43.2 | 2.6 | 30.9 | 5.3 |
| 0 0 5 | 1.9689 | 46.06 | 2 | 62.2 | 5.3 | 34.0 | 6.4 |
| 2 0 3 | 1.9540 | 46.43 | 2 | 57.8 | 4.5 | 38.5 | 8.1 |
| −1 4 1 | 1.9472 | 46.61 | 2 | 82.8 | 9.1 | 22.6 | 2.8 |
| 1 2 3 | 1.9367 | 46.87 | 2 | 71.6 | 6.7 | 27.6 | 4.1 |
| 0 4 −4 | 1.9351 | 46.92 | 2 | 58.9 | 4.6 | 39.0 | 8.1 |
| 0 3 −5 | 1.9338 | 46.95 | 2 | 21.3 | 0.6 | 46.7 | 11.7 |
| 1 2 −5 | 1.9096 | 47.58 | 2 | 114.3 | 16.6 | 52.2 | 14.2 |
| 1 0 −5 | 1.9033 | 47.75 | 2 | 73.9 | 6.9 | 12.0 | 0.8 |
| 1 −1 5 | 1.8988 | 47.87 | 2 | 91.0 | 10.4 | 29.4 | 4.5 |
| 1 −4 4 | 1.8985 | 47.87 | 2 | 75.5 | 7.1 | 27.9 | 4.0 |
| 2 −4 1 | 1.8901 | 48.10 | 2 | 136.5 | 23.1 | 43.2 | 9.6 |
| −2 2 3 | 1.8849 | 48.24 | 2 | 83.6 | 8.6 | 16.7 | 1.4 |
| 1 4 −1 | 1.8823 | 48.31 | 2 | 76.2 | 7.1 | 6.9 | 0.2 |
| 2 1 −4 | 1.8728 | 48.57 | 2 | 86.4 | 9.0 | 25.8 | 3.4 |
| 2 −4 2 | 1.8687 | 48.69 | 2 | 67.7 | 5.5 | 18.7 | 1.8 |
| 0 2 4 | 1.8687 | 48.69 | 2 | 75.8 | 6.9 | 19.6 | 1.9 |
| 1 −3 5 | 1.8512 | 49.18 | 2 | 25.1 | 0.7 | 34.6 | 5.9 |
| 1 3 2 | 1.8462 | 49.32 | 2 | 123.6 | 17.9 | 45.6 | 10.2 |
| 1 4 −3 | 1.8459 | 49.33 | 2 | 79.8 | 7.5 | 17.5 | 1.5 |
| 2 −2 4 | 1.8444 | 49.37 | 2 | 112.0 | 14.6 | 24.6 | 3.0 |
| 0 1 5 | 1.7896 | 50.99 | 2 | 58.6 | 3.7 | 34.6 | 5.6 |
| 1 −5 2 | 1.7874 | 51.06 | 2 | 125.6 | 17.0 | 46.4 | 10.0 |
| 1 0 5 | 1.7868 | 51.08 | 2 | 139.5 | 21.0 | 40.9 | 7.7 |
| 2 −4 3 | 1.7861 | 51.10 | 2 | 67.9 | 5.0 | 32.5 | 4.9 |
| 3 −1 0 | 1.7856 | 51.11 | 2 | 30.3 | 1.0 | 34.7 | 5.6 |
| 1 3 −5 | 1.7778 | 51.35 | 2 | 107.0 | 12.2 | 36.0 | 6.0 |
| 1 −5 1 | 1.7726 | 51.51 | 2 | 87.0 | 8.0 | 32.1 | 4.7 |
| −1 1 5 | 1.7677 | 51.67 | 2 | 89.6 | 8.4 | 9.3 | 0.4 |
| 2 1 3 | 1.7656 | 51.74 | 2 | 120.3 | 15.2 | 26.8 | 3.3 |
| −1 4 2 | 1.7598 | 51.92 | 2 | 78.6 | 6.4 | 20.0 | 1.8 |
| 1 −5 3 | 1.7450 | 52.39 | 2 | 74.9 | 5.7 | 27.2 | 3.3 |
| 3 0 −1 | 1.7425 | 52.47 | 2 | 24.7 | 0.6 | 38.0 | 6.4 |
| 1 4 −4 | 1.7406 | 52.53 | 2 | 74.5 | 5.6 | 17.8 | 1.4 |
| 0 2 −6 | 1.7327 | 52.79 | 2 | 68.9 | 4.8 | 17.3 | 1.3 |
| 2 3 0 | 1.7208 | 53.19 | 2 | 97.9 | 9.4 | 32.3 | 4.5 |
| 1 −5 0 | 1.7047 | 53.73 | 2 | 72.9 | 5.1 | 32.3 | 4.5 |
| −3 1 2 | 1.6937 | 54.10 | 2 | 85.7 | 7.0 | 37.6 | 6.0 |
| 3 0 −2 | 1.6924 | 54.15 | 2 | 98.9 | 9.3 | 35.9 | 5.4 |
| 3 0 1 | 1.6864 | 54.36 | 2 | 104.3 | 10.2 | 57.0 | 13.6 |
| 3 −2 2 | 1.6725 | 54.85 | 2 | 77.7 | 5.5 | 8.9 | 0.3 |
| 2 −4 4 | 1.6639 | 55.15 | 2 | 88.1 | 7.0 | 13.7 | 0.8 |
| 2 1 −5 | 1.6608 | 55.27 | 2 | 109.6 | 10.8 | 40.6 | 6.7 |
| 3 1 −1 | 1.6516 | 55.60 | 2 | 86.5 | 6.7 | 29.8 | 3.6 |
| 3 1 0 | 1.6321 | 56.32 | 2 | 76.7 | 5.1 | 19.2 | 1.5 |
| 1 1 5 | 1.6270 | 56.52 | 2 | 77.8 | 5.2 | 49.8 | 9.8 |
| −1 3 4 | 1.6200 | 56.78 | 2 | 79.9 | 5.4 | 13.4 | 0.7 |
| 3 −3 2 | 1.6171 | 56.89 | 2 | 100.0 | 8.5 | 27.4 | 2.9 |
| 1 −3 6 | 1.6115 | 57.11 | 2 | 93.0 | 7.2 | 14.1 | 0.8 |
| −3 3 1 | 1.6016 | 57.50 | 2 | 84.8 | 5.9 | 33.2 | 4.2 |
| 0 5 1 | 1.5634 | 59.04 | 2 | 88.1 | 6.0 | 23.7 | 2.1 |
| 1 4 2 | 1.5428 | 59.91 | 2 | 81.3 | 5.0 | 29.8 | 3.2 |
| 0 2 −7 | 1.4886 | 62.32 | 2 | 83.7 | 4.8 | 21.0 | 1.5 |
| 1 −6 1 | 1.4778 | 62.83 | 2 | 63.5 | 2.7 | 41.7 | 5.8 |
| −3 1 4 | 1.4648 | 63.46 | 2 | 90.8 | 5.5 | 25.8 | 2.2 |
| −3 4 1 | 1.4626 | 63.56 | 2 | 104.3 | 7.2 | 35.8 | 4.2 |
| 3 2 −4 | 1.4058 | 66.45 | 2 | 94.4 | 5.3 | 27.5 | 2.3 |
| −1 6 1 | 1.3530 | 69.41 | 2 | 60.2 | 2.0 | 56.3 | 9.3 |

### Limits

As a test, six supercells were drawn from the harmonic phonons' own distribution of displacements, with zero-point motion. This is the rms force that the harmonic constants miss in them, as a share of the whole, at the first of 100, 300 and 600 K where it passes 40%. The test's supercell is smaller than the phonons', and has harmonic constants of its own. A large share need not shift an element's mean frequency much.

| T (K) | All atoms of S33 | F | V | Sr |
| --- | --- | --- | --- | --- |
| 300 | 39% | 43% | 32% | 41% |
| 600 | 52% | 57% | 42% | 53% |

Texture, absorption, anomalous scattering and diffuse scattering are left out. The peaks' angles have no error bar, since the learned potential's relaxed structure is too far from DFT's for their lines to be compared. The neutron pattern is the nuclei's alone, with no magnetic lines. For these phonons DFT's structure of S33 was relaxed afresh in the learned potential, which changed it by 4.2% in volume and up to 0.83 Å in an atom's place. Only the thermal motion and expansion come from the result, which can differ from the search's structure too. In S33 52% of the rms force at 600 K isn't harmonic, so its values at that temperature and above are rough. For F in S33 43% of the rms force isn't harmonic at 300 K, so that element's motion is rough from there. No separate long-range electric term is added to the phonons, so the splitting of longitudinal from transverse optical modes is missing at Γ and rough near it.

Relaxed in the learned potential, S33 has the same structure as S42 and S4, with no atom over 0.01 Å from its counterpart. So the thermal motion and expansion here are that one structure's, and can't tell those polymorphs apart.

## Local structure and the atoms' vibrations of polymorph S33

The phonons here are calculated in the learned interatomic potential that was used for the structure search.

Total scattering and X-ray absorption fine structure see distances between atoms, blurred by vibration. Neighbours tend to move together, so the blur is less than their separate motions would give. For two atoms joined by the unit vector d, the mean square relative displacement is σ² = d·U₁·d + d·U₂·d − 2⟨(d·u₁)(d·u₂)⟩, where U is an atom's own mean square displacement and the last term is summed over all the phonons with their phases.

### Polymorph S33

The phonons are the learned potential's, from a supercell of 2720 atoms and a mesh of 10×8×6 wave vectors. Distances are those of its static structure, with no thermal expansion.

#### Near contacts

Each row is a set of contacts that symmetry makes equal, in the first shell of its two elements. Two elements are listed if their shortest distance is within 1.25 times the larger of their nearest-neighbour distances. A shell ends at the widest gap in their distances that begins within 1.35 times the shortest. σ² is in Å². The last column is the share of the two atoms' separate motion at 300 K that their moving together removes.

| Pair | Length (Å) | In the primitive cell | σ² at 20 K | σ² at 100 K | σ² at 200 K | σ² at 300 K | σ² at 450 K | σ² at 600 K | Correlation |
| --- | --- | --- | --- | --- | --- | --- | --- | --- | --- |
| V–F | 1.716 | 1 | 0.0016 | 0.0017 | 0.0017 | 0.0018 | 0.0021 | 0.0024 | 94% |
| V–F | 1.722 | 1 | 0.0018 | 0.0019 | 0.0020 | 0.0023 | 0.0027 | 0.0033 | 90% |
| V–F | 1.730 | 1 | 0.0017 | 0.0017 | 0.0017 | 0.0018 | 0.0020 | 0.0024 | 94% |
| V–F | 1.737 | 1 | 0.0017 | 0.0017 | 0.0017 | 0.0018 | 0.0021 | 0.0025 | 95% |
| V–F | 1.770 | 1 | 0.0019 | 0.0019 | 0.0020 | 0.0022 | 0.0026 | 0.0031 | 93% |
| V–F | 1.773 | 1 | 0.0019 | 0.0019 | 0.0020 | 0.0022 | 0.0026 | 0.0032 | 91% |
| V–F | 1.775 | 1 | 0.0021 | 0.0022 | 0.0024 | 0.0027 | 0.0034 | 0.0042 | 88% |
| V–F | 1.777 | 1 | 0.0019 | 0.0019 | 0.0020 | 0.0022 | 0.0027 | 0.0032 | 93% |
| V–F | 1.798 | 1 | 0.0020 | 0.0021 | 0.0022 | 0.0024 | 0.0030 | 0.0036 | 90% |
| V–F | 1.804 | 1 | 0.0019 | 0.0019 | 0.0020 | 0.0022 | 0.0026 | 0.0032 | 90% |
| V–F | 1.805 | 1 | 0.0020 | 0.0020 | 0.0020 | 0.0022 | 0.0027 | 0.0032 | 90% |
| V–F | 1.810 | 1 | 0.0020 | 0.0020 | 0.0021 | 0.0022 | 0.0027 | 0.0032 | 91% |
| V–F | 1.812 | 1 | 0.0020 | 0.0020 | 0.0021 | 0.0023 | 0.0028 | 0.0034 | 91% |
| V–F | 1.815 | 1 | 0.0020 | 0.0020 | 0.0021 | 0.0023 | 0.0027 | 0.0033 | 92% |
| V–F | 1.816 | 1 | 0.0020 | 0.0020 | 0.0021 | 0.0023 | 0.0028 | 0.0033 | 90% |
| V–F | 1.823 | 1 | 0.0020 | 0.0021 | 0.0022 | 0.0025 | 0.0031 | 0.0038 | 87% |
| V–F | 1.843 | 1 | 0.0021 | 0.0021 | 0.0022 | 0.0025 | 0.0030 | 0.0037 | 90% |
| V–F | 1.844 | 1 | 0.0021 | 0.0021 | 0.0022 | 0.0025 | 0.0031 | 0.0037 | 90% |
| V–F | 1.853 | 1 | 0.0023 | 0.0024 | 0.0027 | 0.0032 | 0.0041 | 0.0051 | 90% |
| V–F | 1.878 | 1 | 0.0023 | 0.0024 | 0.0025 | 0.0029 | 0.0037 | 0.0045 | 87% |
| V–F | 1.897 | 1 | 0.0027 | 0.0028 | 0.0032 | 0.0039 | 0.0052 | 0.0065 | 85% |
| V–F | 1.913 | 1 | 0.0024 | 0.0025 | 0.0028 | 0.0033 | 0.0042 | 0.0052 | 89% |
| V–F | 1.922 | 1 | 0.0025 | 0.0026 | 0.0029 | 0.0034 | 0.0044 | 0.0055 | 85% |
| V–F | 1.925 | 1 | 0.0025 | 0.0026 | 0.0029 | 0.0035 | 0.0045 | 0.0057 | 85% |
| V–F | 1.937 | 1 | 0.0026 | 0.0027 | 0.0031 | 0.0038 | 0.0050 | 0.0063 | 85% |
| V–F | 1.943 | 1 | 0.0026 | 0.0027 | 0.0031 | 0.0037 | 0.0049 | 0.0062 | 83% |
| V–F | 1.950 | 1 | 0.0026 | 0.0027 | 0.0031 | 0.0038 | 0.0050 | 0.0063 | 85% |
| V–F | 1.960 | 1 | 0.0029 | 0.0031 | 0.0038 | 0.0048 | 0.0064 | 0.0082 | 81% |
| V–F | 1.969 | 1 | 0.0027 | 0.0028 | 0.0033 | 0.0039 | 0.0052 | 0.0066 | 82% |
| V–F | 1.989 | 1 | 0.0029 | 0.0031 | 0.0038 | 0.0048 | 0.0064 | 0.0082 | 76% |
| Sr–F | 2.396 | 1 | 0.0032 | 0.0038 | 0.0052 | 0.0069 | 0.0098 | 0.0127 | 69% |
| Sr–F | 2.414 | 1 | 0.0036 | 0.0042 | 0.0058 | 0.0079 | 0.0112 | 0.0146 | 72% |
| Sr–F | 2.432 | 1 | 0.0036 | 0.0045 | 0.0066 | 0.0091 | 0.0130 | 0.0170 | 66% |
| Sr–F | 2.436 | 1 | 0.0037 | 0.0043 | 0.0060 | 0.0081 | 0.0115 | 0.0150 | 70% |
| Sr–F | 2.441 | 1 | 0.0038 | 0.0044 | 0.0062 | 0.0084 | 0.0119 | 0.0156 | 75% |
| Sr–F | 2.445 | 1 | 0.0039 | 0.0046 | 0.0064 | 0.0087 | 0.0124 | 0.0162 | 72% |
| Sr–F | 2.449 | 1 | 0.0035 | 0.0044 | 0.0064 | 0.0087 | 0.0124 | 0.0162 | 67% |
| Sr–F | 2.457 | 1 | 0.0035 | 0.0044 | 0.0064 | 0.0088 | 0.0125 | 0.0163 | 71% |
| Sr–F | 2.481 | 1 | 0.0040 | 0.0047 | 0.0068 | 0.0092 | 0.0132 | 0.0173 | 65% |
| Sr–F | 2.483 | 1 | 0.0038 | 0.0048 | 0.0072 | 0.0099 | 0.0142 | 0.0186 | 63% |
| Sr–F | 2.510 | 1 | 0.0040 | 0.0054 | 0.0083 | 0.0116 | 0.0167 | 0.0220 | 67% |
| Sr–F | 2.530 | 1 | 0.0043 | 0.0055 | 0.0085 | 0.0118 | 0.0170 | 0.0224 | 62% |
| Sr–F | 2.534 | 1 | 0.0049 | 0.0064 | 0.0099 | 0.0139 | 0.0202 | 0.0266 | 65% |
| Sr–F | 2.534 | 1 | 0.0047 | 0.0060 | 0.0092 | 0.0129 | 0.0186 | 0.0245 | 61% |
| Sr–F | 2.560 | 1 | 0.0050 | 0.0065 | 0.0101 | 0.0142 | 0.0206 | 0.0271 | 65% |
| Sr–F | 2.560 | 1 | 0.0047 | 0.0060 | 0.0090 | 0.0125 | 0.0181 | 0.0239 | 58% |
| Sr–F | 2.566 | 1 | 0.0053 | 0.0079 | 0.0131 | 0.0186 | 0.0273 | 0.0361 | 52% |
| Sr–F | 2.566 | 1 | 0.0053 | 0.0072 | 0.0113 | 0.0160 | 0.0233 | 0.0307 | 67% |
| Sr–F | 2.568 | 1 | 0.0050 | 0.0066 | 0.0102 | 0.0143 | 0.0208 | 0.0274 | 44% |
| Sr–F | 2.579 | 1 | 0.0050 | 0.0071 | 0.0114 | 0.0162 | 0.0237 | 0.0313 | 57% |
| Sr–F | 2.581 | 1 | 0.0050 | 0.0064 | 0.0098 | 0.0138 | 0.0199 | 0.0263 | 59% |
| Sr–F | 2.710 | 1 | 0.0059 | 0.0085 | 0.0138 | 0.0198 | 0.0289 | 0.0383 | 32% |
| Sr–F | 2.785 | 1 | 0.0081 | 0.0150 | 0.0266 | 0.0390 | 0.0577 | 0.0766 | 9% |
| Sr–F | 3.045 | 1 | 0.0105 | 0.0235 | 0.0436 | 0.0644 | 0.0959 | 0.1275 | −16% |

Where a shell is narrow, a measurement sees its thermal σ² and the static variance of its lengths added together. By kind, and split at any gap of over 0.2 Å, these are:

| Pair | Contacts in the primitive cell | Mean length (Å) | Static variance (Å²) | Thermal σ² at 20 K (Å²) | At 300 K | Range of lengths (Å) | Range of σ² at 300 K |
| --- | --- | --- | --- | --- | --- | --- | --- |
| V–F | 30 | 1.844 | 0.0062 | 0.0022 | 0.0028 | 1.716 to 1.989 | 0.0018 to 0.0048 |
| Sr–F from 2.40 Å | 23 | 2.522 | 0.0082 | 0.0045 | 0.0131 | 2.396 to 2.785 | 0.0069 to 0.0390 |
| Sr–F from 3.04 Å | 1 | 3.045 | 0.0000 | 0.0105 | 0.0644 | 3.045 to 3.045 | 0.0644 to 0.0644 |

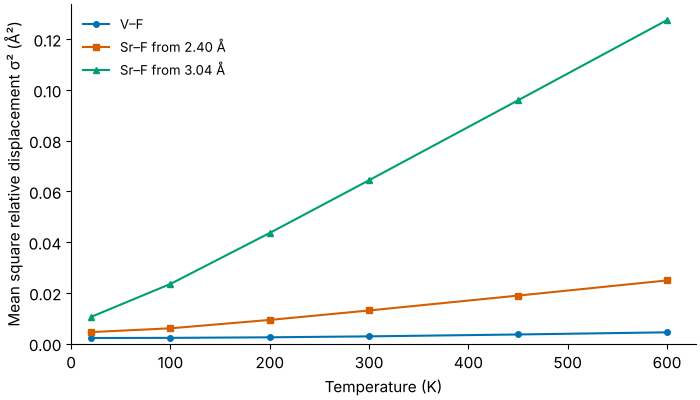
The mean σ² of each kind of near contact in S33. A stiff bond has a small value that rises slowly.

#### Pair distribution

Every pair within 13.5 Å adds a Gaussian of variance σ² at its distance. With ρᵢⱼ(r) the pairs of two elements per Å and per atom, each counted from both of its atoms, ρ the atoms per Å³ and w an element's weight, G(r) = Σ wᵢ·wⱼ·ρᵢⱼ(r)/(⟨w⟩²·r) − 4πr·ρ. Here ρ = 1/14.037. For X-rays w is taken as the atomic number, and for neutrons it is the natural element's scattering length in pymatgen's table. That length is negative for V, whose pairs with the other elements give negative peaks. At 300 K, in 1/Å²:

| r (Å) | X-rays | neutrons |
| --- | --- | --- |
| 1.20 | −1.07 | −1.07 |
| 1.30 | −1.16 | −1.16 |
| 1.40 | −1.25 | −1.25 |
| 1.50 | −1.34 | −1.34 |
| 1.60 | −1.40 | −1.43 |
| 1.70 | 0.25 | −1.67 |
| 1.80 | 3.00 | −1.99 |
| 1.90 | 1.21 | −1.94 |
| 2.00 | −0.49 | −1.90 |
| 2.10 | −1.75 | −1.88 |
| 2.20 | −1.85 | −1.84 |
| 2.30 | −1.06 | −0.83 |
| 2.40 | 1.07 | 2.35 |
| 2.50 | 2.42 | 5.53 |
| 2.60 | 1.70 | 5.68 |
| 2.70 | 0.17 | 3.46 |
| 2.80 | −0.94 | 1.45 |
| 2.90 | −1.49 | 0.34 |
| 3.00 | −1.80 | −0.31 |
| 3.10 | −1.98 | −0.75 |
| 3.20 | −2.08 | −1.04 |
| 3.30 | −2.05 | −1.18 |
| 3.40 | −1.81 | −1.06 |
| 3.50 | −1.22 | −0.68 |
| 3.60 | −0.33 | −0.62 |
| 3.70 | 1.00 | −0.24 |
| 3.80 | 1.54 | −0.43 |
| 3.90 | 1.56 | −1.07 |
| 4.00 | 2.20 | −1.12 |
| 4.10 | 2.61 | −0.93 |
| 4.20 | 2.05 | −0.69 |
| 4.30 | 0.73 | −0.46 |
| 4.40 | −0.09 | −0.31 |
| 4.50 | −0.16 | −0.14 |
| 4.60 | 0.05 | 0.14 |
| 4.70 | 0.21 | 0.51 |
| 4.80 | 0.30 | 0.89 |
| 4.90 | 0.22 | 1.17 |
| 5.00 | −0.07 | 1.27 |
| 5.10 | −0.39 | 1.16 |
| 5.20 | −0.56 | 0.91 |
| 5.30 | −0.56 | 0.63 |
| 5.40 | −0.38 | 0.39 |
| 5.50 | −0.02 | 0.25 |
| 5.60 | 0.28 | 0.22 |
| 5.70 | 0.45 | 0.15 |
| 5.80 | 0.45 | −0.08 |
| 5.90 | 0.09 | −0.44 |
| 6.00 | −0.45 | −0.73 |
| 6.10 | −0.80 | −0.84 |
| 6.20 | −0.90 | −0.88 |
| 6.30 | −0.85 | −0.84 |
| 6.40 | −0.78 | −0.70 |
| 6.50 | −0.79 | −0.53 |
| 6.60 | −0.76 | −0.40 |
| 6.70 | −0.63 | −0.36 |
| 6.80 | −0.46 | −0.34 |
| 6.90 | −0.16 | −0.20 |
| 7.00 | 0.29 | 0.12 |
| 7.10 | 0.74 | 0.49 |
| 7.20 | 1.09 | 0.79 |
| 7.30 | 1.27 | 0.91 |
| 7.40 | 1.25 | 0.87 |
| 7.50 | 1.13 | 0.80 |
| 7.60 | 0.98 | 0.76 |
| 7.70 | 0.70 | 0.66 |
| 7.80 | 0.25 | 0.46 |
| 7.90 | −0.15 | 0.18 |
| 8.00 | −0.40 | −0.16 |

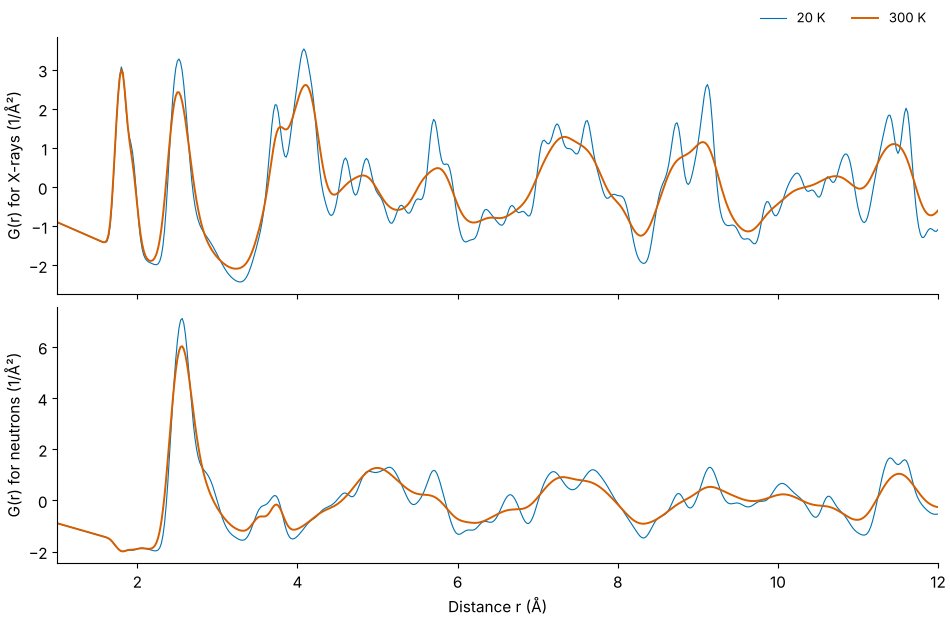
The reduced pair distribution function of S33 at 20 and 300 K, weighted for X-rays and for neutrons. The peaks' widths come from harmonic vibration alone, with no instrument's blur.

#### Kinetic energies and isotopes

An atom's kinetic energy K is half of its share of every mode's energy, and its mean force constant is its mass times its mean square angular frequency. K exceeds the classical 3kT/2 by an amount that, when hot, goes as the force constant over the mass, so among one element's sites the stiffest draws the heavy isotopes most. Modes too soft to count elsewhere are given their classical energy here. For a nominal isotope one unit heavier than the element's mean mass m, whether or not it has one, ln β = (K/kT − 3/2)/(m + 1), to first order in the mass. For the first site below at 300 K that is (49.320/25.852 − 1.5)/(19.00 + 1) = 20.39×10⁻³. Between two phases at equilibrium the difference of their 1000 ln β is the vibrational part of the fractionation, per thousand. In the heaviest elements the nucleus's size matters more.

| Element | Atoms | Nearest neighbour (Å) | K at 20 K (meV) | K at 300 K | K at 600 K | Force constant (N/m) | 1000 ln β at 300 K | At 600 K |
| --- | --- | --- | --- | --- | --- | --- | --- | --- |
| F | 1 | 1.716 | 28.863 | 49.320 | 83.438 | 185 | 20.39 | 5.69 |
| F | 1 | 1.823 | 28.655 | 47.838 | 82.442 | 152 | 17.52 | 4.73 |
| F | 1 | 1.815 | 27.052 | 47.185 | 82.091 | 141 | 16.26 | 4.39 |
| F | 1 | 1.775 | 28.089 | 47.406 | 82.204 | 144 | 16.69 | 4.50 |
| F | 1 | 1.810 | 27.145 | 47.248 | 82.134 | 142 | 16.38 | 4.43 |
| F | 1 | 1.805 | 28.205 | 47.634 | 82.342 | 149 | 17.13 | 4.63 |
| F | 1 | 1.804 | 28.996 | 48.021 | 82.551 | 155 | 17.88 | 4.83 |
| F | 1 | 1.925 | 30.180 | 48.184 | 82.575 | 155 | 18.19 | 4.85 |
| F | 1 | 1.773 | 28.901 | 48.123 | 82.624 | 157 | 18.07 | 4.90 |
| F | 1 | 1.798 | 29.347 | 48.020 | 82.519 | 154 | 17.88 | 4.80 |
| F | 1 | 1.730 | 28.188 | 48.881 | 83.171 | 176 | 19.54 | 5.43 |
| F | 1 | 1.812 | 28.763 | 47.777 | 82.404 | 150 | 17.41 | 4.69 |
| F | 1 | 1.960 | 29.734 | 47.537 | 82.191 | 143 | 16.94 | 4.48 |
| F | 1 | 1.913 | 31.188 | 48.657 | 82.821 | 162 | 19.11 | 5.09 |
| F | 1 | 1.937 | 30.437 | 48.291 | 82.623 | 156 | 18.40 | 4.90 |
| F | 1 | 1.844 | 27.924 | 47.215 | 82.071 | 139 | 16.32 | 4.37 |
| F | 1 | 1.922 | 27.742 | 46.552 | 81.647 | 126 | 15.04 | 3.96 |
| F | 1 | 1.878 | 28.736 | 47.042 | 81.923 | 134 | 15.98 | 4.22 |
| F | 1 | 1.897 | 27.462 | 46.259 | 81.494 | 121 | 14.47 | 3.81 |
| F | 1 | 1.843 | 27.764 | 47.186 | 82.051 | 139 | 16.26 | 4.35 |
| F | 1 | 1.816 | 28.046 | 47.620 | 82.328 | 148 | 17.10 | 4.61 |
| F | 1 | 1.770 | 29.042 | 48.195 | 82.671 | 159 | 18.21 | 4.95 |
| F | 1 | 1.722 | 28.577 | 48.521 | 82.916 | 168 | 18.85 | 5.18 |
| F | 1 | 1.737 | 28.816 | 48.994 | 83.210 | 177 | 19.76 | 5.47 |
| F | 1 | 1.853 | 27.748 | 46.886 | 81.862 | 133 | 15.68 | 4.16 |
| F | 1 | 1.777 | 28.399 | 47.869 | 82.483 | 153 | 17.58 | 4.76 |
| V | 1 | 1.716 | 35.545 | 52.011 | 84.816 | 608 | 9.85 | 2.70 |
| V | 1 | 1.770 | 35.553 | 51.795 | 84.664 | 594 | 9.69 | 2.65 |
| V | 1 | 1.722 | 34.801 | 51.420 | 84.453 | 576 | 9.42 | 2.57 |
| V | 1 | 1.773 | 35.600 | 51.920 | 84.731 | 599 | 9.79 | 2.67 |
| V | 1 | 1.730 | 34.834 | 51.743 | 84.706 | 600 | 9.66 | 2.66 |
| Sr | 1 | 2.432 | 11.476 | 40.167 | 78.262 | 99 | 0.61 | 0.15 |
| Sr | 1 | 2.396 | 11.519 | 40.241 | 78.301 | 104 | 0.64 | 0.16 |
| Sr | 1 | 2.441 | 12.355 | 40.373 | 78.366 | 113 | 0.70 | 0.18 |

### Limits

As a test, six supercells were drawn from the harmonic phonons' own distribution of displacements, with zero-point motion. This is the rms force that the harmonic constants miss in them, as a share of the whole, at the first of 100, 300 and 600 K where it passes 40%. The test's supercell is smaller than the phonons', and has harmonic constants of its own. A large share need not shift an element's mean frequency much.

| T (K) | All atoms of S33 | F | V | Sr |
| --- | --- | --- | --- | --- |
| 300 | 39% | 43% | 32% | 41% |
| 600 | 52% | 57% | 42% | 53% |

The motion is harmonic, so the peaks are symmetric. These values have no error bar of their own. For these phonons DFT's structure of S33 was relaxed afresh in the learned potential, which changed it by 4.2% in volume and up to 0.83 Å in an atom's place. The phonons are those of the result, which can differ from the search's structure too. The potential has no spins, so magnetic order, its heat capacity and its coupling to the lattice are left out. In S33 52% of the rms force at 600 K isn't harmonic, so its values at that temperature and above are rough. For F in S33 43% of the rms force isn't harmonic at 300 K, so that element's motion is rough from there. No separate long-range electric term is added to the phonons, so the splitting of longitudinal from transverse optical modes is missing at Γ and rough near it.

Relaxed in the learned potential, S33 has the same structure as S42 and S4, with no atom over 0.01 Å from its counterpart. So these values are that one structure's, and can't tell those polymorphs apart.
